# Simulated properties of KY6AgAuBr21, polymorph F2 (part 5 of 5)

The nominal charges in KY6AgAuBr21 are K +1, Y +3, Ag +1, Au +1 and Br -1. A structure search gave the polymorphs and their orderings their names. “The learned potential” is the interatomic potential of that search. PET-MAD and PET-OMat are open learned potentials, and are named wherever they're used. These logs supplement a report on the compound, whose other calculations supply the inputs that aren't derived here.

F2-1, one ordering of polymorph F2, as relaxed in r²SCAN+rVV10 with no U, in fractional coordinates:
P1; a 10.933, b 12.224, c 15.737, α 82.0, β 83.6, γ 75.7
K 0.104 0.067 0.061
K 0.887 0.259 0.259
Y 0.224 0.357 0.136
Y 0.782 0.302 0.529
Y 0.364 0.255 0.892
Y 0.643 0.399 0.767
Y 0.211 0.688 0.475
Y 0.787 0.644 0.849
Y 0.359 0.600 0.231
Y 0.641 0.724 0.091
Y 0.213 0.007 0.801
Y 0.774 0.966 0.179
Y 0.355 0.926 0.562
Y 0.633 0.065 0.426
Ag 0.961 0.874 0.929
Ag 0.093 0.406 0.363
Au 0.998 0.504 0.514
Au 0.992 0.659 0.652
Br 0.820 0.856 0.801
Br 0.982 0.099 0.880
Br 0.031 0.533 0.784
Br 0.205 0.791 0.863
Br 0.749 0.080 0.573
Br 0.881 0.309 0.682
Br 0.342 0.373 0.286
Br 0.456 0.260 0.052
Br 0.642 0.297 0.388
Br 0.544 0.390 0.611
Br 0.268 0.574 0.079
Br 0.125 0.336 0.983
Br 0.394 0.474 0.835
Br 0.614 0.179 0.826
Br 0.807 0.172 0.102
Br 0.993 0.475 0.210
Br 0.001 0.849 0.105
Br 0.186 0.156 0.219
Br 0.758 0.417 0.909
Br 0.879 0.634 0.011
Br 0.330 0.703 0.618
Br 0.450 0.608 0.388
Br 0.667 0.621 0.706
Br 0.547 0.714 0.936
Br 0.243 0.907 0.415
Br 0.119 0.679 0.316
Br 0.389 0.813 0.160
Br 0.608 0.510 0.166
Br 0.786 0.533 0.468
Br 0.960 0.797 0.525
Br 0.014 0.223 0.443
Br 0.223 0.455 0.536
Br 0.731 0.750 0.244
Br 0.873 0.990 0.334
Br 0.355 0.026 0.938
Br 0.456 0.933 0.714
Br 0.657 0.947 0.035
Br 0.541 0.064 0.268
Br 0.248 0.236 0.750
Br 0.118 0.013 0.643
Br 0.386 0.143 0.495
Br 0.603 0.848 0.487
K has 6 Br at 3.10–3.40 Å; Y has 6 Br at 2.71–2.90 Å; Ag has 3 or 4 Br at 2.70–2.81 Å; Au has 2 Br at 2.42–2.44 Å.
By those neighbours, the K polyhedra share edges with one another and form isolated groups; the Y polyhedra share edges with one another and form chains; no two Ag share an anion; no two Au share an anion. All the bonds between cations and anions together form sheets.

A calculation below may use another cell or other axes, or relax the structure again.

## Surface energies, cleavage and equilibrium shape of KY₆AgAuBr₂₁, polymorph F2

### Set-up

The slabs are cut from F2-1, the ordering of polymorph F2 that stands for the most weight at 300 K, 68%. Miller indices refer to the conventional P1 cell with a = 10.933, b = 12.224 and c = 15.737 Å, α = 82.0°, β = 83.6° and γ = 75.7°.

A face's energy γ is what it costs to make a unit of its area, found from a slab with two faces: γ = (E_slab − N e_crystal)/2A, where the slab has N atoms and A is the area of one side. It sets which faces a crystal shows, where it cleaves, and how much small particles or thin films pay for their surface.

The many faces and cuts are ranked first in PET-MAD, an open machine-learned potential trained on r²SCAN, with the D3 dispersion correction added. The faces tried are the lattice's densest planes and those whose planes of atoms lie furthest apart. Each is cut between every two planes of atoms, through a plane whose atoms can be shared between the two sides, and along the path that breaks the weakest bonds, which needn't be flat. Every slab has the crystal's own composition. The lowest cuts are relaxed with their middle held, first in their own symmetry and then after a random shake of 0.1 Å.

### The ranking in PET-MAD

| Face | Spacing of lattice planes (Å) | Widest empty space between planes of atoms (Å) | Faces of its kind, with their opposites |
| --- | --- | --- | --- |
| (001) | 15.53 | 0.70 | 2 |
| (010) | 11.76 | 0.52 | 2 |
| (100) | 10.56 | 0.90 | 2 |
| (011) | 9.95 | 1.22 | 2 |
| (101) | 9.08 | 0.36 | 2 |
| (110) | 8.98 | 0.38 | 2 |
| (0 1 −1) | 8.89 | 1.05 | 2 |
| (1 0 −1) | 8.43 | 0.52 | 2 |
| (111) | 8.36 | 0.55 | 2 |
| (1 1 −1) | 7.29 | 0.60 | 2 |
| (1 −1 1) | 6.40 | 2.46 | 2 |
| (−3 1 2) | 2.90 | 1.13 | 2 |
| (321) | 3.42 | 1.01 | 2 |

(−3 1 2) gave no usable slab, being too large or rejected as below.

For the cuts that were relaxed the program returned the following, with energies in J/m². Each relaxation has at most 90 steps, and a shake is kept only if it gains over 0.02 J/m² and 4%. A result is rejected if an atom moves over 3 Å, atoms come too close, the slab swells by 2.4 Å or its surface energy falls below −0.03 J/m², which may also drop a real reconstruction. Broken bonds are counted for one surface cell, whose area is given. A bond's cutoff is put in the widest gap among that pair's distances in the crystal, between 1.15 and 1.4 times the shortest, which gives 3.21 Å for Ag–Br, 3.08 Å for Au–Br, 3.45 Å for Y–Br and 3.78 Å for K–Br.

| Face | Atoms | Area (Å²) | Like sides | Broken bonds | Largest move (Å) | As cut | Relaxed | Shaken |
| --- | --- | --- | --- | --- | --- | --- | --- | --- |
| (1 −1 1) | 120 | 314.4 | no | none | 0.07 | 0.095 | 0.094 | 0.094 |
| (1 −1 1) | 120 | 314.4 | no | 1 Au–Br, 1 Y–Br | 1.56 | 0.208 | 0.180 | 0.179 |
| (0 1 −1) | 120 | 226.2 | no | 3 Y–Br, 3 Ag–Br, 4 K–Br, 1 Au–Br | 2.14 | 0.412 | 0.231 | 0.231 |
| (010) | 60 | 171.0 | no | 4 K–Br, 4 Y–Br | 1.32 | 0.308 | 0.241 | 0.241 |
| (010) | 60 | 171.0 | no | 4 Y–Br, 1 Ag–Br | 1.15 | 0.335 | 0.252 | 0.252 |
| (100) | 60 | 190.5 | no | 3 Y–Br, 1 Au–Br, 1 Ag–Br, 4 K–Br | 2.46 | 0.483 | 0.269 (cut to 40 steps, as more were rejected) | rejected |
| (0 1 −1) | 120 | 226.2 | no | 6 Y–Br | 0.79 | 0.361 | 0.269 | 0.269 |
| (101) | 60 | 221.6 | no | 4 Y–Br, 4 K–Br | 2.72 | 0.337 | 0.270 | 0.270 |
| (100) | 60 | 190.5 | no | 3 Y–Br, 4 K–Br, 2 Ag–Br, 1 Au–Br | 1.59 | 0.427 | 0.279 | 0.279 |
| (100) | 120 | 381.0 | no | 8 K–Br, 6 Y–Br, 4 Ag–Br, 2 Au–Br | 2.45 | 0.461 | 0.286 | 0.286 |
| (001) | 60 | 129.5 | no | 4 Y–Br, 3 K–Br, 1 Ag–Br | 2.88 | 0.452 | 0.292 (cut to 40 steps, as more were rejected) | rejected |
| (100) | 60 | 190.5 | no | 6 Y–Br | 0.97 | 0.382 | 0.298 | 0.298 |
| (1 1 −1) | 120 | 275.7 | no | 2 Au–Br, 6 Y–Br, 4 K–Br, 3 Ag–Br | 2.46 | 0.487 | 0.302 | 0.302 |
| (001) | 120 | 259.0 | no | 8 Y–Br, 6 K–Br, 4 Ag–Br | 2.80 | 0.524 | 0.305 (cut to 40 steps, as more were rejected) | rejected |
| (001) | 120 | 259.0 | no | 8 Y–Br, 5 K–Br, 2 Ag–Br | 2.85 | 0.483 | 0.307 (cut to 40 steps, as more were rejected) | rejected |
| (1 1 −1) | 120 | 275.7 | no | 6 Y–Br, 4 K–Br, 3 Ag–Br, 2 Au–Br | 1.56 | 0.479 | 0.321 (cut to 40 steps, as more were rejected) | 0.321 |
| (101) | 60 | 221.6 | no | 4 K–Br, 4 Y–Br | 2.94 | 0.410 | 0.323 | 0.323 |
| (001) | 60 | 129.5 | no | 4 Y–Br, 3 K–Br, 2 Ag–Br | 1.99 | 0.482 | 0.323 (cut to 15 steps, as more were rejected) | rejected |
| (1 0 −1) | 120 | 238.7 | no | 2 Au–Br, 8 Y–Br, 1 Ag–Br, 2 K–Br | 2.42 | 0.587 | 0.334 | 0.334 |
| (0 1 −1) | 120 | 226.2 | no | 6 Y–Br | 2.40 | 0.552 | 0.357 | 0.357 |
| (010) | 60 | 171.0 | no | 4 K–Br, 5 Y–Br | 1.19 | 0.466 | 0.357 | 0.357 |
| (1 0 −1) | 120 | 238.7 | no | 10 Y–Br, 1 K–Br, 1 Ag–Br | 1.66 | 0.512 | 0.359 | 0.358 |
| (1 0 −1) | 120 | 238.7 | no | 9 Y–Br, 1 Au–Br, 1 Ag–Br, 2 K–Br | 2.53 | 0.607 | 0.367 (cut to 40 steps, as more were rejected) | rejected |
| (110) | 120 | 224.0 | no | 8 Y–Br, 4 K–Br, 2 Ag–Br | 2.17 | 0.689 | 0.380 | 0.380 |
| (111) | 120 | 240.5 | no | 8 Y–Br, 5 K–Br, 1 Ag–Br | 2.70 | 0.672 | 0.381 | 0.381 |
| (010) | 60 | 171.0 | no | 5 Y–Br, 4 K–Br | 1.31 | 0.498 | 0.382 | 0.382 |
| (101) | 60 | 221.6 | no | 8 Y–Br, 3 K–Br, 2 Ag–Br | 2.10 | 0.606 | 0.384 (cut to 40 steps, as more were rejected) | rejected |
| (101) | 60 | 221.6 | no | 4 Y–Br, 1 Ag–Br | 1.84 | 0.490 | 0.387 | 0.387 |
| (010) | 120 | 342.0 | no | 8 K–Br, 11 Y–Br | 0.96 | 0.502 | 0.391 (cut to 15 steps, as more were rejected) | rejected |
| (101) | 60 | 221.6 | no | 4 Y–Br, 1 Au–Br, 1 Ag–Br | 2.06 | 0.457 | 0.392 | 0.392 |
| (100) | 60 | 190.5 | no | 6 Y–Br | 0.64 | 0.520 | 0.413 | 0.413 |
| (101) | 120 | 443.2 | no | 16 Y–Br, 10 K–Br | 1.28 | 0.622 | 0.438 (cut to 15 steps, as more were rejected) | rejected |
| (011) | 60 | 202.1 | no | 9 Y–Br, 3 K–Br | 2.96 | 0.662 | 0.439 (cut to 40 steps, as more were rejected) | rejected |
| (1 1 −1) | 120 | 275.7 | no | 8 Y–Br, 4 K–Br, 3 Ag–Br | 2.76 | 0.630 | 0.463 | 0.463 |
| (110) | 120 | 224.0 | no | 10 Y–Br, 5 K–Br | 2.61 | 0.790 | 0.472 (cut to 40 steps, as more were rejected) | rejected |
| (111) | 120 | 240.5 | no | 1 Ag–Br, 8 Y–Br, 1 Au–Br | 2.40 | 0.645 | 0.476 (cut to 40 steps, as more were rejected) | rejected |
| (110) | 120 | 224.0 | no | 11 Y–Br, 5 K–Br, 1 Ag–Br | 2.09 | 0.746 | 0.479 (cut to 15 steps, as more were rejected) | rejected |
| (111) | 120 | 240.5 | no | 1 K–Br, 2 Ag–Br, 12 Y–Br | 2.43 | 0.740 | 0.485 (cut to 40 steps, as more were rejected) | rejected |
| (011) | 60 | 202.1 | no | 9 Y–Br, 3 K–Br | 1.87 | 0.657 | 0.489 (cut to 15 steps, as more were rejected) | rejected |
| (011) | 60 | 202.1 | no | 8 Y–Br, 2 Ag–Br, 1 K–Br | 1.73 | 0.703 | 0.527 (cut to 15 steps, as more were rejected) | rejected |
| (1 1 −1) | 120 | 275.7 | no | 9 Y–Br, 2 Ag–Br, 5 K–Br | 1.83 | 0.711 | 0.530 | 0.530 |
| (110) | 120 | 224.0 | no | 11 Y–Br, 2 K–Br, 2 Ag–Br | 1.60 | 0.793 | 0.546 (cut to 15 steps, as more were rejected) | rejected |
| (011) | 60 | 202.1 | no | 8 Y–Br, 2 Ag–Br, 2 K–Br | 2.65 | 0.719 | 0.558 (cut to 40 steps, as more were rejected) | rejected |
| (011) | 60 | 202.1 | no | 9 Y–Br, 3 K–Br | 2.47 | 0.776 | 0.580 (cut to 40 steps, as more were rejected) | rejected |
| (011) | 60 | 202.1 | no | 9 Y–Br, 2 K–Br | 2.36 | 0.824 | 0.652 | 0.652 |
| (001) | 60 | 129.5 | no | 5 Y–Br | 2.89 | 0.857 | 0.656 | 0.656 |
| (321) | 180 | 588.2 | no | 10 K–Br, 32 Y–Br, 4 Ag–Br, 2 Au–Br | 1.53 | 1.259 | 0.959 (cut to 15 steps, as more were rejected) | rejected |
| (321) | 180 | 588.2 | no | 9 K–Br, 33 Y–Br, 2 Au–Br, 2 Ag–Br | 1.51 | 1.387 | 1.111 (cut to 15 steps, as more were rejected) | rejected |

A face's best cut is its lowest, though a tie within 5% goes to one with like sides, and then to the one with fewest atoms. The whole ranking took 15 minutes on a machine with 16 CPU cores.

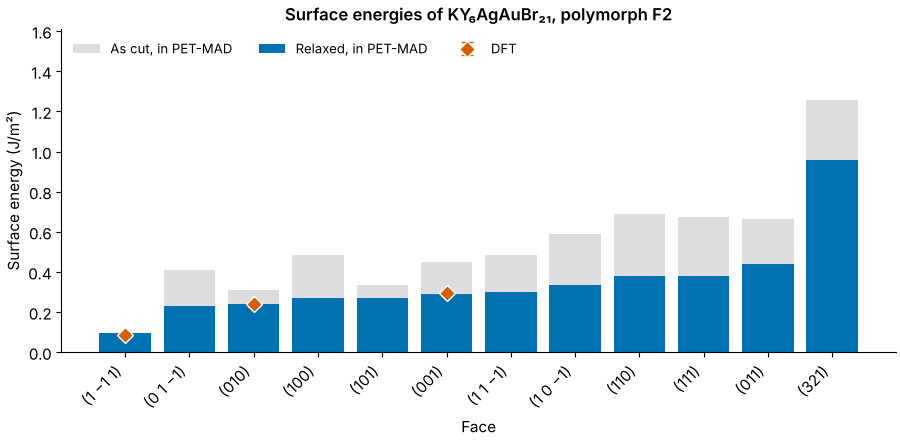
The energy of each face's best cut, before and after relaxing in PET-MAD, and in DFT for the faces that were run there, with their numerical errors where those are larger than the markers.

### The equilibrium shape

By Wulff's construction, the shape of least surface energy for its volume has each face at a distance from the centre in proportion to its γ. A face whose plane lies outside the others' doesn't appear. Where a slab's sides differ, both get their mean energy.

| Face | γ (J/m²) | Share of the area |
| --- | --- | --- |
| (1 −1 1) | 0.094 | 55% |
| (0 1 −1) | 0.231 | 2% |
| (010) | 0.241 | 12% |
| (100) | 0.269 | 3% |
| (101) | 0.270 | under 1% |
| (001) | 0.292 | 13% |
| (1 1 −1) | 0.302 | 8% |
| (1 0 −1) | 0.334 | 2% |
| (110) | 0.380 | under 1% |
| (111) | 0.381 | 3% |
| (011) | 0.439 | none |
| (321) | 0.959 | none |

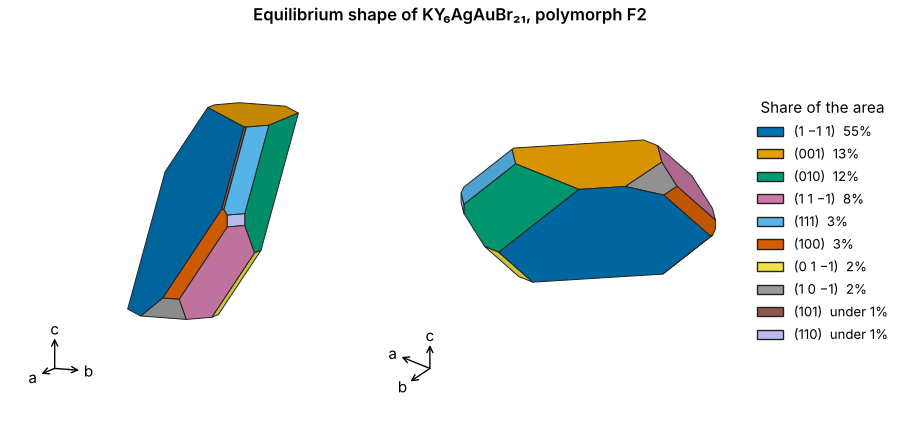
The equilibrium shape by Wulff's construction from PET-MAD's surface energies, seen from two directions. Faces that symmetry makes equal share a colour with their opposites, and the arrows are the cell's edges. It lacks (−3 1 2), which gave no usable slab.

The mean over the area is Σ share × γ = 0.180 J/m², and the faces' spread about it is 55% of that. With the distances in units of γ, the shape has an area of 1.116 and a volume of 0.06691, so its shape factor A/V^(2/3) is 6.77, against (36π)^(1/3) = 4.84 for a sphere. The crystal has 33.52 Å³ an atom, so a particle whose volume is that of a cube of side L has a surface energy per atom of 11.23 meV/Å² × 6.77 × 33.52 Å³/L, which is 51 meV for 5 nm, 13 meV for 20 nm and 3 meV for 100 nm.

### Slabs in DFT

The faces (1 −1 1), (010) and (001) are calculated in r²SCAN+rVV10, in VASP with a 600 eV cutoff. Each run starts from PET-MAD's slab. After each DFT point, the next geometry is the least of PET-MAD's energy with its slope corrected to DFT's forces, within 0.2 Å.

#### The (1 −1 1) face

The slab has 120 atoms in 2 repeats of the crystal, and as cut is 10.3 Å thick between its outermost atoms, with 15.6 Å of vacuum. Its surface cell is 18.135 by 18.307 Å at 71.3°, with an area of 314.42 Å², and its k-mesh is 1×1×1. The cut breaks no bond of the crystal's first shells. For speed the projectors are applied in real space, here and in the crystal's run. Its two sides differ, so a dipole correction is applied, and the energy is the mean of the two. The 44 atoms nearest the middle are held.

The crystal itself is calculated first, in a cell with the same surface vectors and a 1×1×3 mesh, so that errors of the mesh cancel. VASP printed:

```
  FREE ENERGIE OF THE ION-ELECTRON SYSTEM (eV)
  ---------------------------------------------------
  free  energy   TOTEN  =     -1053.89299106 eV

  energy  without entropy=    -1053.89299106  energy(sigma->0) =    -1053.89299106

 POSITION                                       TOTAL-FORCE (eV/Angst)
 -----------------------------------------------------------------------------------
     18.64821      8.56552      3.85000        -0.001263      0.000608      0.002132
      4.14321      6.70750      2.49303         0.002998     -0.001113     -0.002540
     17.01486     14.53619      1.70832        -0.006573     -0.001770     -0.007221
     17.02979     10.33756      1.70195        -0.001837      0.001591     -0.004289
      9.86384     -0.77817      5.02685        -0.007274     -0.009000      0.000485
      9.81081     -5.21441      4.99236        -0.001474     -0.003042     -0.000862
      8.92614      7.34667      4.76566         0.008649      0.001630     -0.010173
      9.48440      3.29677      4.84530         0.001141     -0.005244      0.004509
      1.93204      2.17903      4.85526         0.002925      0.002222     -0.003272
     16.51712      4.19505      4.80242        -0.002175     -0.006376      0.006586
      7.11137      7.10712      1.51306        -0.001592     -0.001361     -0.000655
     10.43654      5.27243      1.72031         0.008870     -0.003876      0.004277
     17.79373      2.03385      1.76631         0.002021     -0.003778      0.010208
     17.46233      6.16446      1.75754         0.005200     -0.000582     -0.005590
     14.06021      3.88816      1.64891         0.001862      0.002933     -0.014795
     12.82672      5.49792      4.88375        -0.009892     -0.009075      0.015642
      2.64648      9.25220      1.53836         0.009826      0.000390     -0.000542
      2.85922      4.06227      1.48159        -0.004844      0.002966     -0.005572
      1.71057     11.25000      4.86087        -0.002028     -0.000858      0.003307
      2.01430      5.98540      4.81626        -0.007206     -0.002363      0.006562
     12.99228      1.44447      4.82179         0.006818      0.011134     -0.003078
     13.53324     -2.35289      4.85453         0.006425      0.004518     -0.005750
      6.05881     -3.47252      4.78376        -0.001030      0.011527     -0.006282
      2.52937     -1.73042      4.69008        -0.001838     -0.004192     -0.004320
     10.87560      1.35872      1.63493         0.005040     -0.000718     -0.002152
     14.40524     -0.37221      1.74193        -0.003771     -0.000905      0.004983
      9.78833     13.75116      1.62878        -0.005778     -0.005014      0.008691
      3.42699      0.33185      1.66063        -0.003021     -0.005727     -0.012929
      5.80283     15.48029      1.53248         0.013057      0.005647     -0.003196
     -1.11034     -0.25638      4.91037        -0.010370      0.004691      0.003021
      7.23746      3.10460      1.43038         0.001242      0.003103     -0.003893
      6.90762     -1.24799      1.23000         0.000276      0.006103     -0.003218
      5.77206      4.93259      4.71590         0.001124     -0.007982     -0.006666
      5.70199      0.41853      5.16705        -0.013567     -0.009686      0.018609
     -0.87843     -4.15440      4.65779        -0.005372      0.005526     -0.004299
      5.26383      9.07989      4.60623        -0.001423     -0.003416      0.007474
     15.72552      8.11009      4.92965        -0.000534      0.004636     -0.000907
     12.36829      9.93414      4.73272        -0.002641      0.000173      0.000909
     20.82989     13.09894      1.58925        -0.001944     -0.004899      0.015031
      6.24033     11.06671      1.59465        -0.000874      0.008903      0.000803
     13.87292      7.97668      1.69447         0.000223     -0.006567     -0.003436
     13.32383     11.93882      1.60544         0.003394      0.009754     -0.004943
      9.92946      9.74452      1.53870         0.011527      0.009533     -0.024761
      8.72824     11.37190      4.76069        -0.004604     -0.008946      0.019308
      0.70192      4.19911      3.23786         0.006103     -0.000631     -0.004297
      8.11466      5.10952      3.27532         0.000644      0.008001     -0.000588
     15.01248      5.98004      3.22766         0.002401      0.003163      0.006974
     11.84456      3.41916      3.29127        -0.002728     -0.002450      0.000260
      4.92659     -1.49511      3.20590         0.001690     -0.000131      0.001061
     11.99437     -0.69389      3.17085         0.000504     -0.001259      0.001282
      1.06245      0.07937      3.15372        -0.001307      0.003432      0.001920
     -2.30655     -2.19841      3.26615         0.002422     -0.004481     -0.002291
     14.79314     10.23833      3.26825        -0.000011     -0.000030      0.000676
      3.85653     11.08540      3.13591        -0.003272      0.000618      0.002003
     11.01949     11.75741      3.15930         0.001546      0.004473      0.008044
      7.71941      9.32666      3.18432        -0.001590     -0.003054     -0.004049
     17.84394     12.48606      3.32760         0.002735      0.000824     -0.004667
      4.26271      3.02016      3.54268        -0.000530      0.000225     -0.000970
      6.66159      1.61623      3.27489         0.001096     -0.006176     -0.001953
      8.37640     -0.91617      3.12164         0.000604      0.006378      0.009397
 -----------------------------------------------------------------------------------
    total drift:                               -0.030339     -0.006260     -0.038994
```

Its 60 atoms have −1053.8930 eV, or −17.56488 eV each, and its largest force is 0.029 eV/Å. Those leftover forces are taken off the slab's, and the work that they do is added back to its energy, so that only the face moves the atoms.

The slab's point 1:

```
       N       E                     dE             d eps       ncg     rms          rms(c)
DAV:   1    -0.210444102219E+04   -0.21044E+04   -0.26192E-05   885   0.301E-02    0.912E-02
DAV:   2    -0.210444108058E+04   -0.58388E-04   -0.22896E-05   900   0.386E-02    0.771E-02
DAV:   3    -0.210444118943E+04   -0.10885E-03   -0.39361E-05  1065   0.334E-02    0.652E-02
DAV:   4    -0.210444145177E+04   -0.26234E-03   -0.21748E-04  1485   0.250E-02    0.127E-02
DAV:   5    -0.210444151375E+04   -0.61976E-04   -0.15926E-05   885   0.182E-02    0.164E-02
DAV:   6    -0.210444155490E+04   -0.41151E-04   -0.78343E-06   825   0.132E-02    0.736E-03
DAV:   7    -0.210444165846E+04   -0.10356E-03   -0.61308E-06   975   0.215E-02    0.564E-03
DAV:   8    -0.210444176193E+04   -0.10347E-03   -0.11802E-05   975   0.988E-03    0.546E-03
DAV:   9    -0.210444176361E+04   -0.16845E-05   -0.59500E-06   810   0.145E-02
   1 F= -.21044418E+04 E0= -.21044418E+04  d E =-.109830E-36

  FREE ENERGIE OF THE ION-ELECTRON SYSTEM (eV)
  ---------------------------------------------------
  free  energy   TOTEN  =     -2104.44176361 eV

  energy  without entropy=    -2104.44176361  energy(sigma->0) =    -2104.44176361

 dipolmoment           0.000000      0.000000     -0.034480 electrons x Angstroem

 POSITION                                       TOTAL-FORCE (eV/Angst)
 -----------------------------------------------------------------------------------
      4.13868      6.71866      9.08124         0.019226     -0.000842      0.013994
     18.64821      8.56552     10.40000        -0.002988      0.001830     -0.016240
     22.62232     17.11886     15.44008         0.007902      0.008455      0.025360
     13.10993      1.63533     16.77866        -0.009371     -0.002384     -0.017429
     12.79600     16.08477      7.75456         0.000821     -0.005532      0.014610
      7.24617      3.09363      7.98461         0.008746      0.008600      0.003952
      2.83404      4.09751      7.99075        -0.011677      0.009718      0.009580
      7.10508      7.10438      8.03390         0.013729      0.002597      0.024836
      5.80638     15.47582      8.10355         0.008086      0.012406      0.021913
     20.79146      9.25396      8.06874         0.013904      0.025171      0.030830
      9.93819      9.72258      8.10174         0.013095      0.025478      0.015615
     20.87474     13.11192      8.08742        -0.010815      0.005840      0.005113
      6.23585     11.04856      8.11432        -0.005359     -0.009210      0.026651
     13.30042     11.91107      8.12893         0.007718     -0.011368      0.006919
      9.77722     13.75334      8.19156         0.014476     -0.031338      0.009584
     10.88961      1.35670      8.17135         0.013194     -0.018659      0.015494
     14.07345      3.87101      8.20829         0.006130      0.018369      0.015274
      3.42321      0.33423      8.21153        -0.016787      0.014071     -0.001205
     13.87993      7.96791      8.23314         0.010516     -0.003723      0.022819
     17.02255     10.32888      8.24296         0.013242      0.008845     -0.021011
     16.99618     14.53079      8.28480         0.002817     -0.007770      0.008092
     10.43894      5.26944      8.26127         0.006597     -0.027533      0.029060
     20.28036     16.96176      8.27534        -0.000167     -0.007937      0.005526
     17.45194      6.15170      8.29680         0.003907     -0.007783      0.018623
     17.80971      2.02195      8.30222         0.004615      0.016242      0.025581
      5.26383      9.07989     11.15623        -0.006851      0.050127     -0.038260
      5.00055     13.18311     11.20779        -0.034589     -0.016257     -0.016455
      8.40836     15.60710     11.24007         0.077933     -0.033750      0.019042
      5.77206      4.93259     11.26590         0.008124     -0.043516     -0.040661
     12.36829      9.93414     11.28272         0.036481     -0.011314      0.008041
      8.72824     11.37190     11.31069        -0.030810     -0.027657      0.013386
      8.92614      7.34667     11.31566        -0.015898      0.008156     -0.020540
     11.93779     13.86500     11.33376         0.009944      0.024091     -0.012108
     16.51712      4.19505     11.35241         0.005566      0.004725     -0.001862
     20.14966      5.98540     11.36626        -0.031059     -0.024365      0.017900
     12.99228      1.44447     11.37179        -0.002354     -0.011312      0.001488
      9.48440      3.29677     11.39529        -0.009875      0.006609     -0.011578
     19.41222     14.98463     11.40453         0.034100      0.002832     -0.029387
      1.93204      2.17903     11.40525         0.032102      0.047205     -0.032088
     19.84593     11.25000     11.41086         0.014044      0.007579     -0.061531
     12.82672      5.49792     11.43375        -0.010924     -0.019894     -0.008713
     22.90401     17.08114     11.46036        -0.048931      0.001774      0.037632
     15.72552      8.11009     11.47965         0.005016      0.016229     -0.016073
     15.68980     12.12311     11.54235        -0.017369     -0.011588      0.002607
     15.74283     16.55934     11.57685        -0.064159      0.001992     -0.051649
      5.70199      0.41853     11.71705        -0.023669     -0.029012      0.044240
      7.25137      9.16336     14.17705         0.017934      0.012887      0.007436
      7.58121     13.51595     14.37743         0.010068      0.026452     -0.018452
     21.33833     14.47363     14.42864        -0.024960     -0.005930      0.037674
      1.57613      0.18096     14.46011         0.010411      0.012036      0.040029
     18.40295      8.55413     14.47953         0.042395      0.000924     -0.027138
     15.24661      2.32604     14.48541         0.035870      0.024037      0.004811
      4.39422      2.81836     14.48575         0.018973      0.022288     -0.005981
     15.29465      6.17278     14.53630        -0.014905     -0.004096      0.020955
     18.84046      4.14055     14.54169        -0.037928      0.001504      0.006268
      7.78859      5.01266     14.55249         0.023269     -0.015166      0.013309
      4.25309      6.82500     14.57582         0.002155      0.015805      0.004048
     11.21935     11.77007     14.58198         0.002983     -0.042056      0.025319
     14.40396     14.29951     14.59595         0.043426      0.025818     -0.003759
      3.77074     10.74320     14.60768        -0.000248      0.018398      0.011142
      8.33768      1.05052     14.64152         0.030120     -0.008493      0.045259
     11.49455      3.41140     14.64900        -0.024974      0.013429      0.007305
     11.47962      7.61003     14.65537         0.013360      0.001893      0.051250
     10.78028     15.68379     14.66736        -0.031557      0.010695     -0.009138
     14.74899     10.03914     14.68898        -0.046712     -0.000795     -0.002678
     17.80607     16.57581     14.70458        -0.009252     -0.031710      0.025854
     18.13748     12.44520     14.71335         0.010376      0.004266      0.008053
     17.88472      2.17994     17.58053        -0.002492      0.005125     -0.018294
     17.58797      6.26535     17.61828        -0.015264     -0.007956     -0.026563
     21.02128      8.69802     17.65418        -0.001668      0.006426     -0.021732
      6.12474     15.32408     17.67319         0.003952      0.002636     -0.005008
      6.82796      3.01313     17.68347         0.023139      0.017549     -0.013858
      3.19204      4.45133     17.71192        -0.004892     -0.015446     -0.002097
      3.36347      0.42613     17.73237        -0.020155     -0.011445     -0.023999
      6.40378      6.94450     17.73454        -0.009164     -0.008910     -0.018805
     16.86007     14.61879     17.77638         0.005439     -0.002294     -0.021221
     20.48579     16.39241     17.77061        -0.017178     -0.016692     -0.018668
     13.34619     11.86688     17.76673        -0.018352      0.007627     -0.021474
      9.84855     13.73861     17.82042         0.014884      0.005059     -0.010128
     13.90889      8.09303     17.84358         0.001756     -0.014166     -0.001352
     20.39689     12.58881     17.83561         0.012816     -0.001777      0.000545
     14.31177      4.31347     17.81830        -0.016149      0.010062      0.002105
     13.15805     15.91992     17.81823         0.018219     -0.015465     -0.026399
     17.36874     10.16551     17.83240        -0.004873     -0.007956     -0.012021
     10.18159      1.17485     17.91134        -0.010061     -0.009478     -0.002816
     10.16380      5.18339     17.95266        -0.011870     -0.011220      0.000440
     10.20351      9.65227     17.98216         0.005841      0.003042     -0.034654
      6.04598     10.84061     18.11903        -0.012474      0.008462      0.010744
      3.85309     11.09653      9.67325         0.015569     -0.018880     -0.022165
      1.06081      0.06715      9.71577        -0.000393     -0.000827     -0.022176
     11.01924     11.75152      9.71250        -0.008719     -0.009084     -0.022418
     17.87348     16.64099      9.72239         0.004017      0.027051      0.011665
      7.71741      9.32855      9.72595         0.009086     -0.025926     -0.041008
     10.81880     15.84651      9.74833        -0.007536     -0.018453     -0.018830
     15.01127      5.98643      9.77654         0.008570     -0.016272      0.002770
     18.83272      4.19905      9.78495         0.007244     -0.000247     -0.011185
     21.70992     15.13937      9.80697         0.018499     -0.012347     -0.012818
     14.79655     10.24057      9.80766        -0.058982     -0.014722      0.007587
      8.12044      5.11515      9.82145         0.011241      0.033852     -0.039852
     11.84327      3.41734      9.84020        -0.020569      0.032117     -0.020604
     16.45151      4.16307     16.09346         0.037228     -0.011235     -0.008214
     19.53876     10.48624     16.11202        -0.001882      0.001670      0.013206
      5.48402      4.83414     16.10548        -0.017918      0.000035      0.021078
     12.34646      9.70704     16.12909         0.009453      0.013828      0.016089
      2.17922      2.40966     16.13517        -0.002290     -0.001274      0.004400
      5.26726      8.91807     16.15258        -0.014533     -0.006867      0.019313
     15.36173     16.39558     16.17768        -0.008304      0.000509      0.019909
     19.17870     14.59763     16.19144         0.009514      0.012442      0.013515
     16.17996      8.21919     16.21515         0.000431      0.003330      0.007528
      9.26046      3.31438     16.22440        -0.016357     -0.024150     -0.001206
      8.45488     15.52194     16.22263         0.024445      0.025680      0.002194
     12.19057     13.82565     16.22259        -0.016602      0.012151      0.025391
     17.83812     12.46888      9.87524         0.014141     -0.003830      0.011474
      4.24950      3.03461     10.05791        -0.004631      0.007540     -0.004342
     12.31890      5.55703     16.27859         0.000537      0.011844     -0.018556
      4.59765     13.42397     16.48703        -0.017010     -0.010095     -0.017373
     14.25676     16.42122      9.66354        -0.026265      0.001535     -0.010040
      6.65531      1.61461      9.82981        -0.000136      0.009527     -0.014922
      8.72023      9.50713     16.06808         0.015500      0.006323      0.021086
      7.00965     12.02846     16.21891        -0.013986     -0.016792      0.015222
 -----------------------------------------------------------------------------------
    total drift:                                0.044983      0.021062     -0.042601
```

The slab's point 2, which is its lowest:

```
       N       E                     dE             d eps       ncg     rms          rms(c)
DAV:   1    -0.210399641469E+04   -0.21040E+04   -0.27767E+01  1980   0.141E+01    0.181E+00
DAV:   2    -0.210442017717E+04   -0.42376E+00   -0.36729E+00  1800   0.374E+00    0.724E-01
DAV:   3    -0.210444675378E+04   -0.26577E-01   -0.24535E-01  2325   0.128E+00    0.638E-01
DAV:   4    -0.210444684115E+04   -0.87368E-04   -0.10710E-02  2310   0.275E-01    0.526E-01
DAV:   5    -0.210444594294E+04    0.89821E-03   -0.66980E-03  2250   0.287E-01    0.140E-01
DAV:   6    -0.210444630059E+04   -0.35765E-03   -0.24281E-03  1935   0.798E-02    0.102E-01
DAV:   7    -0.210444625076E+04    0.49832E-04   -0.21618E-04  1575   0.537E-02    0.861E-02
DAV:   8    -0.210444615666E+04    0.94095E-04   -0.44558E-04  1890   0.875E-02    0.345E-02
DAV:   9    -0.210444618733E+04   -0.30670E-04   -0.18821E-04  1515   0.272E-02
   1 F= -.21044462E+04 E0= -.21044462E+04  d E =-.692987E-31

  FREE ENERGIE OF THE ION-ELECTRON SYSTEM (eV)
  ---------------------------------------------------
  free  energy   TOTEN  =     -2104.44618733 eV

  energy  without entropy=    -2104.44618733  energy(sigma->0) =    -2104.44618733

 dipolmoment           0.000000      0.000000     -0.029540 electrons x Angstroem

 POSITION                                       TOTAL-FORCE (eV/Angst)
 -----------------------------------------------------------------------------------
      4.14902      6.72445      9.09772         0.002291     -0.001895     -0.002742
     18.64821      8.56552     10.40000        -0.011294      0.007535     -0.013298
     22.62232     17.11886     15.44008         0.007702      0.007290      0.016871
     13.10269      1.63551     16.76427        -0.000914      0.000208      0.000536
     12.79245     16.07125      7.75879         0.011473      0.008061      0.001142
      7.25041      3.09506      7.98518         0.009487      0.001873      0.002961
      2.83393      4.11166      7.99416        -0.015672     -0.007674     -0.008933
      7.11224      7.10506      8.03538        -0.000850     -0.007288     -0.000021
      5.80913     15.47432      8.10944         0.002983      0.014721      0.000948
     20.78968      9.25477      8.08047         0.006193      0.000558     -0.003221
      9.94561      9.71497      8.11360         0.006977      0.005291     -0.023269
     20.87596     13.11286      8.08429         0.000766     -0.008212      0.011989
      6.23715     11.04027      8.11674        -0.003153      0.014706     -0.001795
     13.29815     11.89724      8.12566         0.004371      0.017015      0.006562
      9.78593     13.74455      8.18304         0.000500     -0.001317      0.020228
     10.88995      1.35441      8.17651         0.004711     -0.005860      0.005075
     14.07760      3.86918      8.21869         0.005869      0.005164     -0.013608
      3.42273      0.34750      8.21993         0.006799     -0.007113     -0.001809
     13.87836      7.96471      8.24318         0.006118     -0.011729      0.002844
     17.02064     10.33377      8.24230        -0.001299      0.000297     -0.001599
     17.00560     14.52477      8.30236         0.002973     -0.003391      0.001556
     10.43941      5.26471      8.26104         0.009306     -0.001919      0.003508
     20.28371     16.95996      8.27457        -0.011984      0.000897      0.006077
     17.45372      6.15550      8.30595        -0.007629     -0.003372     -0.008128
     17.80616      2.02880      8.30779         0.006847     -0.016631      0.008735
      5.26383      9.07989     11.15623         0.003054      0.053165     -0.028555
      5.00055     13.18311     11.20779        -0.029404     -0.019493     -0.011309
      8.40836     15.60710     11.24007         0.066509     -0.033994      0.010746
      5.77206      4.93259     11.26590         0.026545     -0.043557     -0.038020
     12.36829      9.93414     11.28272         0.028076     -0.018715      0.030213
      8.72824     11.37190     11.31069        -0.031200     -0.029564      0.008808
      8.92614      7.34667     11.31566        -0.007355     -0.004112     -0.006732
     11.93779     13.86500     11.33376         0.006187      0.019134     -0.018520
     16.51712      4.19505     11.35241         0.013741     -0.009329      0.021793
     20.14966      5.98540     11.36626        -0.024185     -0.010972      0.039923
     12.99228      1.44447     11.37179         0.003704      0.005846      0.012193
      9.48440      3.29677     11.39529        -0.017326      0.013771     -0.011233
     19.41222     14.98463     11.40453         0.050209      0.002675     -0.017465
      1.93204      2.17903     11.40525         0.031705      0.050227     -0.024099
     19.84593     11.25000     11.41086         0.037342      0.001671     -0.052043
     12.82672      5.49792     11.43375        -0.017507     -0.014764      0.006258
     22.90401     17.08114     11.46036        -0.051500      0.000311      0.037921
     15.72552      8.11009     11.47965         0.012590      0.015448      0.001218
     15.68980     12.12311     11.54235        -0.032465     -0.020894      0.002252
     15.74283     16.55934     11.57685        -0.079805      0.003631     -0.058960
      5.70199      0.41853     11.71705        -0.023813     -0.031667      0.017805
      7.25137      9.16336     14.17705         0.005971      0.008960      0.013343
      7.58121     13.51595     14.37743         0.009599      0.018754     -0.012952
     21.33833     14.47363     14.42864        -0.030610      0.000268      0.013132
      1.57613      0.18096     14.46011         0.008217      0.011340      0.021852
     18.40295      8.55413     14.47953         0.038254     -0.000316     -0.029794
     15.24661      2.32604     14.48541         0.031960      0.011205     -0.017895
      4.39422      2.81836     14.48575         0.016787      0.009490     -0.014566
     15.29465      6.17278     14.53630        -0.015484     -0.004878      0.006325
     18.84046      4.14055     14.54169        -0.029394      0.006868     -0.016470
      7.78859      5.01266     14.55249         0.019814     -0.019042      0.014863
      4.25309      6.82500     14.57582         0.000225      0.020047     -0.002396
     11.21935     11.77007     14.58198         0.004704     -0.036065      0.019527
     14.40396     14.29951     14.59595         0.037116      0.011044     -0.019039
      3.77074     10.74320     14.60768         0.002302      0.014162      0.008334
      8.33768      1.05052     14.64152         0.021622     -0.017673      0.028356
     11.49455      3.41140     14.64900        -0.034754      0.013023     -0.007127
     11.47962      7.61003     14.65537         0.007213      0.016299      0.039456
     10.78028     15.68379     14.66736        -0.032671      0.021374     -0.021113
     14.74899     10.03914     14.68898        -0.033012      0.001010     -0.006143
     17.80607     16.57581     14.70458         0.003428     -0.034480      0.009844
     18.13748     12.44520     14.71335         0.009836      0.003874      0.002486
     17.88114      2.17630     17.57105         0.000542     -0.002963     -0.000810
     17.59066      6.25993     17.60991        -0.005594      0.009148     -0.015385
     21.01965      8.69790     17.65023        -0.006370     -0.009750      0.007206
      6.12166     15.32331     17.66652         0.000854     -0.000733      0.001964
      6.83235      3.02023     17.68506        -0.000632      0.000003     -0.001336
      3.18750      4.45175     17.70465         0.003931     -0.005865      0.018044
      3.34510      0.42386     17.73784        -0.005224      0.000743     -0.005344
      6.39837      6.93912     17.73430        -0.005786      0.008202     -0.010268
     16.86000     14.61096     17.76637        -0.008231      0.008141     -0.001372
     20.48356     16.39586     17.76146        -0.005804     -0.001859      0.009704
     13.33734     11.86640     17.76712         0.008100      0.012157     -0.015789
      9.85308     13.74729     17.82137         0.000686     -0.003002      0.007896
     13.90565      8.08383     17.84143        -0.005430     -0.000588     -0.011236
     20.39866     12.58681     17.83759         0.001503      0.003779     -0.002324
     14.30422      4.31612     17.80593        -0.002135      0.002630      0.005709
     13.16419     15.92114     17.80831        -0.011634     -0.005763      0.015711
     17.37105     10.15835     17.83180        -0.006905     -0.000120      0.008053
     10.17796      1.16697     17.91109         0.007904      0.012595     -0.003905
     10.15985      5.17438     17.95182        -0.001677     -0.007813      0.004396
     10.20788      9.66612     17.97433        -0.017533     -0.011372      0.006493
      6.04000     10.84591     18.11902        -0.017053     -0.009176      0.018668
      3.85634     11.09690      9.67197        -0.000492      0.001414      0.000552
      1.05869      0.06957      9.71462        -0.000443      0.003087      0.000619
     11.01960     11.74940      9.71167        -0.000089      0.003617      0.007222
     17.87693     16.64590      9.72703         0.000730      0.000272     -0.000257
      7.72085      9.32482      9.72632        -0.002171     -0.004023     -0.005854
     10.81397     15.84204      9.74689        -0.001644     -0.000855     -0.002826
     15.01451      5.98326      9.78116         0.001971      0.002777      0.006945
     18.83425      4.20108      9.78686         0.006967     -0.002078     -0.004238
     21.71007     15.13738      9.80668         0.005062     -0.005356     -0.003343
     14.79182     10.23707      9.81040        -0.000539      0.001279     -0.000934
      8.12198      5.11671      9.81863         0.000793      0.011392     -0.003423
     11.84089      3.42092      9.84120        -0.003748     -0.000499     -0.001797
     16.45406      4.16087     16.08933        -0.002247      0.000374      0.002519
     19.53781     10.48707     16.11088        -0.001215      0.002558      0.003482
      5.48143      4.83287     16.10422        -0.000105      0.003098      0.007273
     12.35023      9.70869     16.12799         0.002373     -0.001529      0.001766
      2.17726      2.40870     16.13289        -0.000133     -0.003981     -0.004696
      5.26569      8.91701     16.15540         0.001490     -0.001621      0.001208
     15.36449     16.39307     16.17335         0.001313      0.003799      0.006394
     19.18044     14.59715     16.19221         0.006240     -0.002458     -0.006090
     16.17840      8.21686     16.21543         0.003081     -0.003437     -0.002321
      9.25762      3.30739     16.22140        -0.000535     -0.001245     -0.000047
      8.45532     15.52382     16.22112         0.001237      0.008314     -0.000151
     12.18867     13.82781     16.22286        -0.003393     -0.002409     -0.000833
     17.84769     12.46200      9.89000        -0.007875      0.006383     -0.021430
      4.24528      3.04129     10.05776         0.004990     -0.008480     -0.001909
     12.31213      5.56333     16.27181         0.008951     -0.003414      0.000259
      4.59166     13.41722     16.47741         0.009401      0.002884      0.010499
     14.24871     16.41721      9.66767         0.001448      0.004250      0.007245
      6.65151      1.61945      9.82964        -0.003130     -0.006075     -0.000847
      8.72285      9.51024     16.06474         0.001360      0.006206      0.011112
      7.00588     12.02806     16.21896        -0.001960     -0.003933     -0.005003
 -----------------------------------------------------------------------------------
    total drift:                                0.037750      0.034338      0.053555
```

The whole job in r²SCAN+rVV10, with the crystal's run, took 80 minutes on a machine with 60 CPU cores. For each point the relaxation's driver returned the following. Its force is the largest on a free atom, after the crystal's are taken off.

| Point | Energy (eV) | Work added back (eV) | Largest force (eV/Å) | Surface energy (J/m²) | Expected further fall (J/m²) | Electronic cycles |
| --- | --- | --- | --- | --- | --- | --- |
| 1 | −2104.4418 | −0.0014 | 0.061 | 0.0852 | 0.0002 | 9 |
| 2 | −2104.4462 | −0.0038 | 0.021 | 0.0850 | 0.0000 | 9 |

At the lowest point, γ = (E_slab + W − N e_crystal)/2A = (−2104.4462 + (−0.0038) − 120 × (−17.56488))/(2 × 314.42) = 0.00531 eV/Å², or 0.085 J/m². PET-MAD gave 0.094. The largest force on a held atom is 0.10 eV/Å. The relaxation ends here, since the forces on free atoms are under 0.04 eV/Å.

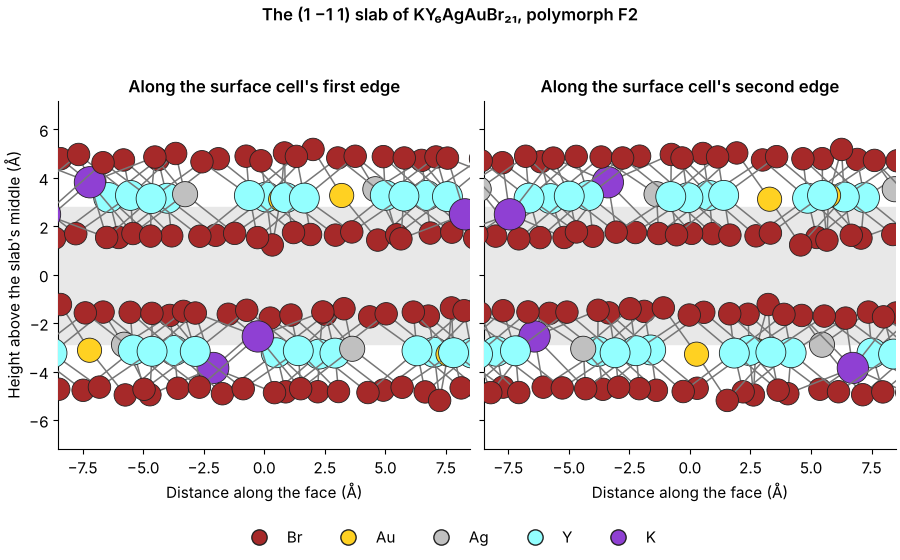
The (1 −1 1) slab at its lowest point in DFT, seen edge on from two directions, with vacuum above and below. The grey band spans the atoms that were held where the crystal has them.

To test the thickness, the same cut is relaxed in PET-MAD with more repeats and a deeper skin of free atoms, in the cut's own symmetry. It returned:

| Atoms | Thickness (Å) | Energy (eV) | Crystal's energy per atom (eV) | γ (J/m²) |
| --- | --- | --- | --- | --- |
| 120 | 10.33 | −539.7047 | −4.528286 | 0.0940 |
| 180 | 16.73 | −811.4317 | −4.528286 | 0.0932 |

Once relaxed it has Br outermost. The atom that moved most is Br 12, by 0.07 Å. The atoms are numbered in the order of VASP's output. In the table x and y lie in the face and z is the height above the slab's middle, all in Å. The move is from the atom's place in the crystal, and a positive outward move is away from the middle. Neighbours are counted out to the bonds' cutoffs.

| Atom | x | y | z | Move | Outward | Neighbours in the crystal, as cut and relaxed |
| --- | --- | --- | --- | --- | --- | --- |
| K 1 | 4.149 | 6.724 | −3.849 | 0.058 | −0.055 | 6, 6, 6 |
| K 2 | 18.648 | 8.566 | −2.547 | held |  | 6, 6, 6 |
| K 3 | 22.622 | 17.119 | 2.493 | held |  | 6, 6, 6 |
| K 4 | 13.103 | 1.636 | 3.817 | 0.035 | −0.033 | 6, 6, 6 |
| Br 5 | 12.792 | 16.071 | −5.188 | 0.029 | +0.021 | 2, 2, 2 |
| Br 6 | 7.250 | 3.095 | −4.962 | 0.017 | −0.005 | 2, 2, 2 |
| Br 7 | 2.834 | 4.112 | −4.953 | 0.067 | +0.037 | 3, 3, 3 |
| Br 8 | 7.112 | 7.105 | −4.912 | 0.028 | +0.028 | 3, 3, 3 |
| Br 9 | 5.809 | 15.474 | −4.838 | 0.028 | −0.027 | 2, 2, 2 |
| Br 10 | 20.790 | 9.255 | −4.867 | 0.011 | +0.008 | 3, 3, 3 |
| Br 11 | 9.946 | 9.715 | −4.833 | 0.042 | −0.025 | 2, 2, 2 |
| Br 12 | 20.876 | 13.113 | −4.863 | 0.073 | +0.055 | 2, 2, 2 |
| Br 13 | 6.237 | 11.040 | −4.830 | 0.039 | +0.028 | 2, 2, 2 |
| Br 14 | 13.298 | 11.897 | −4.821 | 0.057 | +0.030 | 2, 2, 2 |
| Br 15 | 9.786 | 13.745 | −4.764 | 0.008 | −0.004 | 2, 2, 2 |
| Br 16 | 10.890 | 1.354 | −4.771 | 0.017 | +0.008 | 2, 2, 2 |
| Br 17 | 14.078 | 3.869 | −4.728 | 0.032 | −0.020 | 2, 2, 2 |
| Br 18 | 3.423 | 0.347 | −4.727 | 0.019 | −0.009 | 2, 2, 2 |
| Br 19 | 13.878 | 7.965 | −4.704 | 0.013 | +0.001 | 2, 2, 2 |
| Br 20 | 17.021 | 10.334 | −4.705 | 0.014 | +0.010 | 3, 3, 3 |
| Br 21 | 17.006 | 14.525 | −4.645 | 0.046 | −0.044 | 2, 2, 2 |
| Br 22 | 10.439 | 5.265 | −4.686 | 0.012 | +0.009 | 2, 2, 2 |
| Br 23 | 20.284 | 16.960 | −4.672 | 0.018 | +0.017 | 2, 2, 2 |
| Br 24 | 17.454 | 6.155 | −4.641 | 0.013 | +0.002 | 3, 3, 3 |
| Br 25 | 17.806 | 2.029 | −4.639 | 0.016 | +0.009 | 2, 2, 2 |
| Br 26 | 5.264 | 9.080 | −1.791 | held |  | 3, 3, 3 |
| Br 27 | 5.001 | 13.183 | −1.739 | held |  | 2, 2, 2 |
| Br 28 | 8.408 | 15.607 | −1.707 | held |  | 2, 2, 2 |
| Br 29 | 5.772 | 4.933 | −1.681 | held |  | 3, 3, 3 |
| Br 30 | 12.368 | 9.934 | −1.664 | held |  | 2, 2, 2 |
| Br 31 | 8.728 | 11.372 | −1.636 | held |  | 2, 2, 2 |
| Br 32 | 8.926 | 7.347 | −1.631 | held |  | 2, 2, 2 |
| Br 33 | 11.938 | 13.865 | −1.613 | held |  | 2, 2, 2 |
| Br 34 | 16.517 | 4.195 | −1.595 | held |  | 2, 2, 2 |
| Br 35 | 20.150 | 5.985 | −1.581 | held |  | 3, 3, 3 |
| Br 36 | 12.992 | 1.444 | −1.575 | held |  | 2, 2, 2 |
| Br 37 | 9.484 | 3.297 | −1.552 | held |  | 2, 2, 2 |
| Br 38 | 19.412 | 14.985 | −1.543 | held |  | 2, 2, 2 |
| Br 39 | 1.932 | 2.179 | −1.542 | held |  | 3, 3, 3 |
| Br 40 | 19.846 | 11.250 | −1.536 | held |  | 3, 3, 3 |
| Br 41 | 12.827 | 5.498 | −1.513 | held |  | 2, 2, 2 |
| Br 42 | 22.904 | 17.081 | −1.487 | held |  | 2, 2, 2 |
| Br 43 | 15.726 | 8.110 | −1.467 | held |  | 3, 3, 3 |
| Br 44 | 15.690 | 12.123 | −1.405 | held |  | 2, 2, 2 |
| Br 45 | 15.743 | 16.559 | −1.370 | held |  | 2, 2, 2 |
| Br 46 | 5.702 | 0.419 | −1.230 | held |  | 2, 2, 2 |
| Br 47 | 7.251 | 9.163 | 1.230 | held |  | 2, 2, 2 |
| Br 48 | 7.581 | 13.516 | 1.430 | held |  | 2, 2, 2 |
| Br 49 | 21.338 | 14.474 | 1.482 | held |  | 3, 3, 3 |
| Br 50 | 1.576 | 0.181 | 1.513 | held |  | 3, 3, 3 |
| Br 51 | 18.403 | 8.554 | 1.532 | held |  | 2, 2, 2 |
| Br 52 | 15.247 | 2.326 | 1.538 | held |  | 3, 3, 3 |
| Br 53 | 4.394 | 2.818 | 1.539 | held |  | 2, 2, 2 |
| Br 54 | 15.295 | 6.173 | 1.589 | held |  | 2, 2, 2 |
| Br 55 | 18.840 | 4.141 | 1.595 | held |  | 2, 2, 2 |
| Br 56 | 7.789 | 5.013 | 1.605 | held |  | 2, 2, 2 |
| Br 57 | 4.253 | 6.825 | 1.629 | held |  | 2, 2, 2 |
| Br 58 | 11.219 | 11.770 | 1.635 | held |  | 2, 2, 2 |
| Br 59 | 14.404 | 14.300 | 1.649 | held |  | 2, 2, 2 |
| Br 60 | 3.771 | 10.743 | 1.661 | held |  | 2, 2, 2 |
| Br 61 | 8.338 | 1.051 | 1.694 | held |  | 2, 2, 2 |
| Br 62 | 11.495 | 3.411 | 1.702 | held |  | 3, 3, 3 |
| Br 63 | 11.480 | 7.610 | 1.708 | held |  | 2, 2, 2 |
| Br 64 | 10.780 | 15.684 | 1.720 | held |  | 2, 2, 2 |
| Br 65 | 14.749 | 10.039 | 1.742 | held |  | 2, 2, 2 |
| Br 66 | 17.806 | 16.576 | 1.758 | held |  | 3, 3, 3 |
| Br 67 | 18.137 | 12.445 | 1.766 | held |  | 2, 2, 2 |
| Br 68 | 17.881 | 2.176 | 4.624 | 0.033 | +0.018 | 3, 3, 3 |
| Br 69 | 17.591 | 6.260 | 4.663 | 0.012 | +0.005 | 2, 2, 2 |
| Br 70 | 21.020 | 8.698 | 4.703 | 0.024 | +0.013 | 2, 2, 2 |
| Br 71 | 6.122 | 15.323 | 4.719 | 0.022 | +0.004 | 3, 3, 3 |
| Br 72 | 6.832 | 3.020 | 4.738 | 0.013 | +0.005 | 2, 2, 2 |
| Br 73 | 3.188 | 4.452 | 4.758 | 0.009 | −0.003 | 2, 2, 2 |
| Br 74 | 3.345 | 0.424 | 4.791 | 0.052 | +0.025 | 2, 2, 2 |
| Br 75 | 6.398 | 6.939 | 4.787 | 0.005 | +0.003 | 2, 2, 2 |
| Br 76 | 16.860 | 14.611 | 4.819 | 0.018 | +0.017 | 2, 2, 2 |
| Br 77 | 20.484 | 16.396 | 4.814 | 0.010 | −0.002 | 3, 3, 3 |
| Br 78 | 13.337 | 11.866 | 4.820 | 0.011 | −0.002 | 2, 2, 2 |
| Br 79 | 9.853 | 13.747 | 4.874 | 0.055 | +0.029 | 2, 2, 2 |
| Br 80 | 13.906 | 8.084 | 4.894 | 0.055 | +0.040 | 2, 2, 2 |
| Br 81 | 20.399 | 12.587 | 4.891 | 0.038 | +0.035 | 3, 3, 3 |
| Br 82 | 14.304 | 4.316 | 4.859 | 0.010 | −0.002 | 3, 3, 3 |
| Br 83 | 13.164 | 15.921 | 4.861 | 0.026 | −0.022 | 2, 2, 2 |
| Br 84 | 17.371 | 10.158 | 4.885 | 0.026 | −0.026 | 2, 2, 2 |
| Br 85 | 10.178 | 1.167 | 4.964 | 0.040 | +0.034 | 3, 3, 3 |
| Br 86 | 10.160 | 5.174 | 5.005 | 0.026 | +0.012 | 2, 2, 2 |
| Br 87 | 10.208 | 9.666 | 5.027 | 0.033 | 0.000 | 2, 2, 2 |
| Br 88 | 6.040 | 10.846 | 5.172 | 0.018 | +0.005 | 2, 2, 2 |
| Y 89 | 3.856 | 11.097 | −3.275 | 0.018 | +0.014 | 6, 6, 6 |
| Y 90 | 1.059 | 0.070 | −3.232 | 0.015 | −0.011 | 6, 6, 6 |
| Y 91 | 11.020 | 11.749 | −3.235 | 0.008 | −0.002 | 6, 6, 6 |
| Y 92 | 17.877 | 16.646 | −3.220 | 0.007 | −0.006 | 6, 6, 6 |
| Y 93 | 7.721 | 9.325 | −3.221 | 0.008 | +0.008 | 6, 6, 6 |
| Y 94 | 10.814 | 15.842 | −3.200 | 0.012 | +0.009 | 6, 6, 6 |
| Y 95 | 15.015 | 5.983 | −3.166 | 0.005 | −0.004 | 6, 6, 6 |
| Y 96 | 18.834 | 4.201 | −3.160 | 0.004 | +0.001 | 6, 6, 6 |
| Y 97 | 21.710 | 15.137 | −3.140 | 0.010 | +0.009 | 6, 6, 6 |
| Y 98 | 14.792 | 10.237 | −3.137 | 0.008 | +0.008 | 6, 6, 6 |
| Y 99 | 8.122 | 5.117 | −3.128 | 0.012 | +0.007 | 6, 6, 6 |
| Y 100 | 11.841 | 3.421 | −3.106 | 0.004 | 0.000 | 6, 6, 6 |
| Y 101 | 16.454 | 4.161 | 3.142 | 0.007 | +0.006 | 6, 6, 6 |
| Y 102 | 19.538 | 10.487 | 3.164 | 0.011 | +0.010 | 6, 6, 6 |
| Y 103 | 5.481 | 4.833 | 3.157 | 0.004 | −0.002 | 6, 6, 6 |
| Y 104 | 12.350 | 9.709 | 3.181 | 0.018 | +0.010 | 6, 6, 6 |
| Y 105 | 2.177 | 2.409 | 3.186 | 0.011 | +0.002 | 6, 6, 6 |
| Y 106 | 5.266 | 8.917 | 3.208 | 0.005 | +0.002 | 6, 6, 6 |
| Y 107 | 15.364 | 16.393 | 3.226 | 0.009 | −0.001 | 6, 6, 6 |
| Y 108 | 19.180 | 14.597 | 3.245 | 0.015 | +0.007 | 6, 6, 6 |
| Y 109 | 16.178 | 8.217 | 3.268 | 0.007 | +0.002 | 6, 6, 6 |
| Y 110 | 9.258 | 3.307 | 3.274 | 0.008 | +0.006 | 6, 6, 6 |
| Y 111 | 8.455 | 15.524 | 3.274 | 0.004 | −0.001 | 6, 6, 6 |
| Y 112 | 12.189 | 13.828 | 3.276 | 0.016 | −0.015 | 6, 6, 6 |
| Ag 113 | 17.848 | 12.462 | −3.057 | 0.027 | −0.012 | 4, 4, 4 |
| Ag 114 | 4.245 | 3.041 | −2.889 | 0.044 | +0.035 | 3, 3, 3 |
| Ag 115 | 12.312 | 5.563 | 3.325 | 0.006 | −0.003 | 4, 4, 4 |
| Ag 116 | 4.592 | 13.417 | 3.530 | 0.024 | −0.012 | 3, 3, 3 |
| Au 117 | 14.249 | 16.417 | −3.279 | 0.009 | +0.004 | 2, 2, 2 |
| Au 118 | 6.652 | 1.619 | −3.117 | 0.012 | −0.005 | 2, 2, 2 |
| Au 119 | 8.723 | 9.510 | 3.118 | 0.016 | −0.004 | 2, 2, 2 |
| Au 120 | 7.006 | 12.028 | 3.272 | 0.003 | −0.003 | 2, 2, 2 |

These are the cut slab's bonds that have an atom within 2 Å of the outermost ones, with the same pairs of atoms after relaxing.

| Bond | Count | Mean and range as cut (Å) | Relaxed (Å) |
| --- | --- | --- | --- |
| Ag–Br | 10 | 2.758 (2.70 to 2.81) | 2.762 (2.69 to 2.82) |
| Au–Br | 6 | 2.429 (2.42 to 2.44) | 2.431 (2.42 to 2.44) |
| Y–Br | 117 | 2.806 (2.71 to 2.90) | 2.807 (2.70 to 2.91) |
| K–Br | 18 | 3.233 (3.10 to 3.40) | 3.233 (3.11 to 3.41) |

The surface stress f is the face's pull on the crystal along it. VASP printed these stresses for the slab's lowest point and then for the crystal, where a negative one is tension. x and y are those of the coordinates above, in which the surface cell's edges are (18.135, 0.000) and (5.879, 17.338) Å.

```
  Direction    XX          YY          ZZ          XY          YZ          ZX
  in kB      -0.11146    -0.10044    -0.11978     0.05954    -0.02092    -0.04893

  Direction    XX          YY          ZZ          XY          YZ          ZX
  in kB      -0.37609    -0.39291    -0.50091     0.03929     0.04294     0.09299
```

With the slab's cell of 8141.7 Å³, and the 4022.7 Å³ that its atoms fill in the crystal, f = −0.01 (σ_slab V_slab − σ_crystal V_crystal)/2A in N/m. So f_xx = −0.01 × (−0.111 × 8141.7 − (−0.376) × 4022.7)/(2 × 314.42) = −0.01 N/m, and likewise f_yy = −0.01 and f_xy = −0.01. Its principal values are −0.02 and −0.01 N/m. A positive value means that the face would shrink, and each is the mean of the slab's two sides.

At point 1, one step from the lowest, the slab's stress was:

```
  Direction    XX          YY          ZZ          XY          YZ          ZX
  in kB      -0.35928    -0.34664    -0.45509     0.04371    -0.04759    -0.08896
```

That step changes a principal value by at most 0.03 N/m.

The error bar of this face's principal stresses, in N/m, is 0.034 for the last step and 0.005 for the mesh, as tested on (001), which combine as √(0.034² + 0.005²) = 0.034. It leaves out the thickness and the held atoms.

By Tersoff and Hamann's rule, an STM's current follows the density of the states between the Fermi level and the bias, at the tip. The tip is set to follow the density that those states have on average 2.5 Å above the outermost atom, or 8 times their largest near 5 Å if that is more. From VASP's partial densities the program returned:

| States | Window on the slab's zero (eV) | Levels in it | Density followed (e/Å³) | Lowest and highest tip (Å) | Corrugation (Å) |
| --- | --- | --- | --- | --- | --- |
| filled | −3.85 to −3.34 | 6 | 7.38e−06 | −1.83 and 3.59 | at least 5.42 |
| empty | −0.22 to 0.29 | 19 | 5.67e−05 | 0.26 and 3.73 | at least 3.47 |

The tip is kept between −2.0 and 5 Å. An image that rests on few levels depends on the k-mesh. A crystal with a gap would have to be doped, or be a thin film on a conductor, to be imaged.

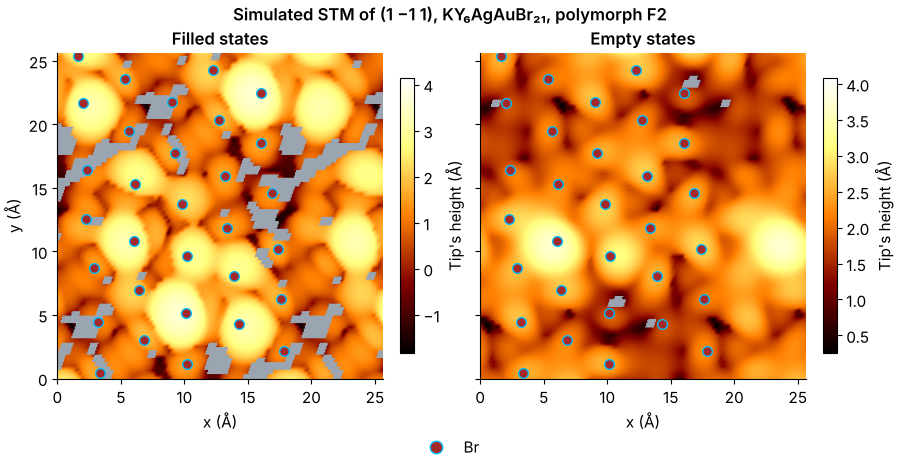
The (1 −1 1) slab's upper side in a simulated constant-current STM, from its filled and empty states within 0.5 eV of the gap. Heights are from the outermost atom, and the atoms within 1.2 Å of that are marked up to x = 18 Å. In the grey areas the tip came within 1.5 Å of an atom, or within 0.15 Å of its lowest allowed height, before it reached that current, and gaps of under about 1 Å between such areas are grey too.

#### The (010) face

The slab has 60 atoms in 1 repeat of the crystal, and as cut is 12.0 Å thick between its outermost atoms, with 15.6 Å of vacuum. Its surface cell is 10.933 by 15.737 Å at 96.4°, with an area of 170.99 Å², and its k-mesh is 2×1×1. The cut breaks 4 K–Br bonds and 4 Y–Br bonds in each surface cell. For speed the projectors are applied in real space, here and in the crystal's run. Its two sides differ, so a dipole correction is applied, and the energy is the mean of the two. The 24 atoms nearest the middle are held.

The crystal itself is calculated first, in a cell with the same surface vectors and a 2×1×2 mesh, so that errors of the mesh cancel. VASP printed:

```
  FREE ENERGIE OF THE ION-ELECTRON SYSTEM (eV)
  ---------------------------------------------------
  free  energy   TOTEN  =     -1053.89353660 eV

  energy  without entropy=    -1053.89353660  energy(sigma->0) =    -1053.89353660

 POSITION                                       TOTAL-FORCE (eV/Angst)
 -----------------------------------------------------------------------------------
      2.72784     13.21213     11.12652         0.002979      0.003571     -0.002118
      9.17935     11.23483      1.62068        -0.000762     -0.003031      0.006026
     11.20383      1.93761      8.64877        -0.002338     -0.006565      0.002008
      2.91928      0.36538     11.50218        -0.012782     -0.003749     -0.000878
      1.57475      2.64708      4.83827         0.013572      0.008381     -0.013628
      4.39179      1.05474      7.87355         0.007990      0.004252     -0.008056
     10.70936      5.18892     11.28084        -0.000092     -0.004551     -0.003410
     10.01225      4.55222      2.20683        -0.009179      0.003125      0.001748
      3.61668     10.64600      2.95788         0.006882     -0.003721     -0.006991
      4.10605     14.47559      1.62885        -0.000330     -0.012316      0.003204
      6.85008      9.16044      2.06944        -0.000073     -0.004306     -0.000745
      6.45015      5.53937      3.16200         0.003776      0.005827      0.004673
      3.05240     13.61382      5.32556         0.010787      0.002391      0.004237
      2.34980     -0.20047      2.52943        -0.000618     -0.005331      0.004500
      5.45072      1.92412      4.15367        -0.006544     -0.008424      0.000102
      6.94816      2.47536      0.68511         0.004024     -0.010869      0.002488
      7.76646     13.79992      0.59543        -0.021723     -0.006115      0.004105
     -0.01973     11.70573      4.15845         0.006232     -0.004158     -0.005396
      1.01230     12.83042      8.56254        -0.007614      0.001621     -0.008440
      1.14087     12.00412      0.40395         0.011135      0.002387      0.003120
      9.39595      0.84630      3.48086         0.000076     -0.003732      0.006354
      9.79538     14.59559      6.03328         0.006356     -0.009995      0.004591
      5.06582      5.00985      6.84493        -0.008602     -0.001450     -0.007311
      5.69427      8.73362      5.73175         0.006385      0.002907     -0.000309
      8.65726      3.73448      5.88014         0.007858      0.007239     -0.001361
      8.02942      0.01011      6.97596        -0.006348      0.012201     -0.002788
      4.38016      7.90490      9.23985        -0.009717      0.003226      0.007540
      2.16082      9.76718      6.55798        -0.000942      0.000802     -0.000390
      5.24620     12.01804      8.13739        -0.000843     -0.014517      0.009986
      6.73207     12.34494      4.56980         0.016289     -0.007315     -0.005839
      9.27348      7.59148      4.84584        -0.019329      0.007119      0.004985
     12.08061      6.32594      7.94623        -0.000432      0.005609      0.010201
     -0.15337      8.40646      1.19200        -0.007345      0.002100      0.001218
      3.00574      6.63305      3.92333         0.020164      0.000953      0.000598
      8.93629     10.78196      7.40012        -0.000704      0.013940      0.001972
     11.37224      9.04657     10.22199         0.007260      0.000486     -0.002751
      6.87927     -0.44705     10.64240        -0.005500      0.008168      0.001696
      7.30821      3.19417      9.54947        -0.000280      0.002594      0.004364
      8.36169     13.79336      9.71140         0.010527     -0.008824      0.000168
      7.85709      9.97790     11.08629        -0.011372      0.004671     -0.005207
      2.98211      3.59059      1.34618        -0.010633     -0.005273     -0.003834
      3.72467      4.18997     10.48664         0.009023      0.005988     -0.009546
      3.76753      7.70230      0.26115        -0.021550     -0.011207      0.004227
      8.25665      6.85835      8.55342         0.010485      0.013708     -0.007035
      2.01339     13.01372      2.77544        -0.003068     -0.003465      0.007316
      8.63873      6.94693      2.13022        -0.005737      0.003727     -0.002279
      4.56713      1.33861      1.57459         0.003670     -0.000388     -0.003456
      7.83054      3.09623      3.26539         0.002526      0.002964      0.002910
      3.46313      7.26367      6.66238        -0.000132     -0.001182      0.000536
     10.28986      1.47868      6.14451         0.001035      0.002254      0.000924
      4.39150     11.19949      5.63246        -0.000228      0.002464     -0.002740
      7.60593     13.21904      7.09531         0.000744     -0.000757      0.005201
      5.03098      1.71924     10.41890         0.001060      0.001756      0.000638
      9.95393     11.51113      9.94139         0.003195      0.004118     -0.002500
      5.91542      5.57593      9.46826         0.002756     -0.000736     -0.008982
      9.14072      7.50916     11.09911         0.000683      0.001959      0.005314
     13.03030     -0.09607      8.85023        -0.006831      0.000680      0.000650
      1.13585      9.39982      3.35142         0.001942      0.000311      0.003517
      0.65405      6.90094      4.50069         0.001665     -0.001889      0.005789
      1.30049      4.53294      6.33148         0.000572      0.000366     -0.010918
 -----------------------------------------------------------------------------------
    total drift:                               -0.041891     -0.063063     -0.026822
```

Its 60 atoms have −1053.8935 eV, or −17.56489 eV each, and its largest force is 0.025 eV/Å. Those leftover forces are taken off the slab's, and the work that they do is added back to its energy, so that only the face moves the atoms.

The slab's point 1:

```
       N       E                     dE             d eps       ncg     rms          rms(c)
DAV:   1    -0.104877248630E+04   -0.10488E+04   -0.11979E-03  1912   0.155E-01    0.115E-01
DAV:   2    -0.104877258967E+04   -0.10337E-03   -0.69000E-04  1976   0.470E-02    0.761E-02
DAV:   3    -0.104877272385E+04   -0.13418E-03   -0.81461E-05  1408   0.536E-02    0.497E-02
DAV:   4    -0.104877295531E+04   -0.23146E-03   -0.10241E-04  1448   0.424E-02    0.207E-02
DAV:   5    -0.104877307860E+04   -0.12329E-03   -0.40146E-05  1240   0.286E-02    0.117E-02
DAV:   6    -0.104877316604E+04   -0.87442E-04   -0.13677E-05  1000   0.226E-02    0.123E-02
DAV:   7    -0.104877327652E+04   -0.11048E-03   -0.16798E-05  1080   0.210E-02    0.774E-03
DAV:   8    -0.104877339883E+04   -0.12231E-03   -0.29764E-05  1112   0.220E-02    0.878E-03
DAV:   9    -0.104877351836E+04   -0.11953E-03   -0.23262E-05  1120   0.208E-02    0.613E-03
DAV:  10    -0.104877371974E+04   -0.20138E-03   -0.49975E-05  1304   0.262E-02    0.494E-03
DAV:  11    -0.104877380350E+04   -0.83761E-04   -0.22493E-05  1104   0.194E-02    0.364E-03
DAV:  12    -0.104877387076E+04   -0.67256E-04   -0.13228E-05  1032   0.186E-02    0.351E-03
DAV:  13    -0.104877393154E+04   -0.60785E-04   -0.12383E-05  1040   0.182E-02    0.302E-03
DAV:  14    -0.104877397656E+04   -0.45019E-04   -0.11863E-05   984   0.186E-02    0.254E-03
DAV:  15    -0.104877403240E+04   -0.55840E-04   -0.14511E-05  1056   0.167E-02    0.223E-03
DAV:  16    -0.104877405147E+04   -0.19072E-04   -0.91464E-06   920   0.172E-02    0.196E-03
DAV:  17    -0.104877407014E+04   -0.18662E-04   -0.76197E-06   912   0.132E-02    0.175E-03
DAV:  18    -0.104877408075E+04   -0.10617E-04   -0.59036E-06   848   0.138E-02
   1 F= -.10487741E+04 E0= -.10487741E+04  d E =-.197645E-14

  FREE ENERGIE OF THE ION-ELECTRON SYSTEM (eV)
  ---------------------------------------------------
  free  energy   TOTEN  =     -1048.77408075 eV

  energy  without entropy=    -1048.77408075  energy(sigma->0) =    -1048.77408075

 dipolmoment           0.000000      0.000000      0.445932 electrons x Angstroem

 POSITION                                       TOTAL-FORCE (eV/Angst)
 -----------------------------------------------------------------------------------
      8.86566     11.49182      9.01305         0.051835     -0.018402      0.005130
      2.97875     13.07779     18.59448        -0.064903      0.005655     -0.010619
      0.84992     12.18059      7.78689         0.006367     -0.019899      0.050209
      6.94782      2.32522      8.08123        -0.007295     -0.019664      0.051590
     -0.18737      8.41295      8.50244        -0.004134      0.017802      0.022586
      2.99713      2.87054      7.77675        -0.013382      0.023105     -0.009183
      4.02673     14.36891      8.73704        -0.012349      0.004873      0.006448
      6.89103      8.94582      8.78601         0.003509      0.038758      0.017363
      9.88537      4.61455      9.36117        -0.004831     -0.002304      0.003708
      0.63119     15.41313     10.09043         0.033188      0.013909      0.011566
      3.62459     10.63216     10.30233         0.003607      0.017678     -0.000624
      6.42969      5.54131     10.42316         0.000721      0.010490      0.028560
      9.40833      0.86752     10.82735        -0.002306      0.020829      0.008332
      2.99361      6.64477     11.27935         0.049270     -0.005887     -0.010471
      5.45072      1.92412     11.52973         0.018855      0.082237      0.120446
     -0.01973     11.70573     11.53450        -0.179163     -0.161942     -0.042533
      6.73207     12.34494     11.94586         0.024030     -0.033846     -0.143001
      1.57475      2.64708     12.21432         0.017172      0.064335     -0.074967
      9.27348      7.59148     12.22189        -0.078575      0.077239      0.315076
      3.05240     13.61382     12.70161         0.034405     -0.107531     -0.214828
      5.69427      8.73362     13.10780         0.032830      0.009296     -0.071107
      8.65726      3.73448     13.25620        -0.057717      0.042703     -0.153693
     -1.13773     14.59559     13.40933        -0.083429      0.003638     -0.016407
      2.16082      9.76718     13.93404         0.042822      0.001256     -0.059452
      5.06582      5.00985     14.22098         0.017138      0.009126      0.142203
      8.02942      0.01011     14.35201        -0.025034      0.071686     -0.021896
      8.93629     10.78196     14.77617        -0.077907      0.157371      0.125209
      4.39179      1.05474     15.24960        -0.045746     -0.084259     -0.271217
      1.14750      6.32594     15.32229        -0.043341     -0.045321      0.009763
      5.24620     12.01804     15.51344        -0.053061     -0.011289     -0.017911
      8.25665      6.85835     15.92947         0.014167     -0.064748     -0.159067
      1.01230     12.83042     15.93859         0.173809      0.181008      0.096731
      0.34771      1.90744     15.98845        -0.020087      0.022402     -0.007151
      4.36839      7.90131     16.60496        -0.014197     -0.024566      0.004892
      7.36060      3.22164     17.03468        -0.003898      0.002916     -0.034802
      8.31354     13.80992     17.10027         0.011667     -0.010680     -0.027514
      0.40792      9.11698     17.39602         0.004618     -0.018472     -0.031845
      3.86956      4.12363     18.07538        -0.002614     -0.001293     -0.004133
      5.13278     15.42072     18.56941        -0.001670     -0.033725     -0.019361
      7.90975     10.09956     18.68410         0.008699     -0.005932     -0.016553
     -0.20949      6.01021     19.69336        -0.003633      0.025769     -0.019775
      3.03193      0.34935     18.96206        -0.003529      0.007361     -0.018396
      6.78272      6.51168     19.37715         0.004628     -0.000354     -0.068423
      0.10033     12.25768     19.76357        -0.010363     -0.008661     -0.087678
      4.54091      1.22220      9.05069         0.101802      0.005770      0.008255
      8.61913      7.09624      9.61786         0.076601     -0.074731      0.041010
      1.96950     12.97242     10.10209        -0.014677     -0.042504     -0.026222
      7.83522      3.11844     10.61876         0.011348      0.017513     -0.041007
      4.39150     11.19949     13.00851        -0.198528      0.005781     -0.050348
     10.28986      1.47868     13.52057         0.061667     -0.135119      0.093154
      3.46313      7.26367     14.03844         0.013441     -0.020693      0.041927
      7.60593     13.21904     14.47136         0.256939     -0.063694      0.280920
      5.92149      5.57185     16.89693         0.017101     -0.007555      0.091455
     -0.95024     11.56898     17.39883         0.031414      0.027436      0.071145
      5.11669      1.59994     17.72116        -0.031864      0.065218      0.034344
      9.18227      7.63688     18.38849        -0.094116     -0.026254      0.064546
      1.10214      9.41172     10.66197        -0.009296     -0.003345      0.017186
      0.37711     15.50145     16.37675         0.013549     -0.034840      0.004156
      0.65405      6.90094     11.87675         0.019485      0.028959     -0.054886
      1.30049      4.53294     13.70753         0.004964      0.025390      0.017159
 -----------------------------------------------------------------------------------
    total drift:                                0.010639      0.036250     -0.015840
```

For each point the relaxation's driver returned the following. Its force is the largest on a free atom, after the crystal's are taken off.

| Point | Energy (eV) | Work added back (eV) | Largest force (eV/Å) | Surface energy (J/m²) | Expected further fall (J/m²) | Electronic cycles |
| --- | --- | --- | --- | --- | --- | --- |
| 1 | −1048.7741 | −0.0069 | 0.121 | 0.2395 | 0.0009 | 18 |

At the lowest point, γ = (E_slab + W − N e_crystal)/2A = (−1048.7741 + (−0.0069) − 60 × (−17.56489))/(2 × 170.99) = 0.01495 eV/Å², or 0.240 J/m². PET-MAD gave 0.241. The largest force on a held atom is 0.39 eV/Å. No step was taken in DFT, so this is its energy at PET-MAD's geometry, and a step is expected to gain 0.0009 J/m².

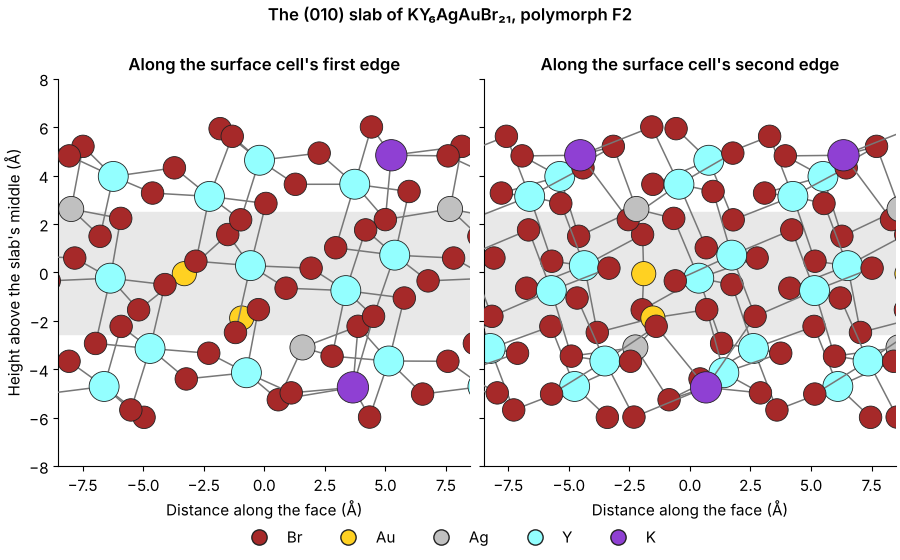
The (010) slab as PET-MAD relaxed it, seen edge on from two directions, with vacuum above and below. The grey band spans the atoms that were held where the crystal has them.

To test the thickness, the same cut is relaxed in PET-MAD with more repeats and a deeper skin of free atoms, in the cut's own symmetry. It returned:

| Atoms | Thickness (Å) | Energy (eV) | Crystal's energy per atom (eV) | γ (J/m²) |
| --- | --- | --- | --- | --- |
| 60 | 11.95 | −266.5346 | −4.528165 | 0.2415 |
| 120 | 23.72 | −538.4796 | −4.528165 | 0.2296 |
| 180 | 35.48 | −810.1824 | −4.528165 | 0.2290 |

Once relaxed it has Br outermost. The atom that moved most is Br 41, by 1.32 Å. The atoms are numbered in the order of VASP's output. In the table x and y lie in the face and z is the height above the slab's middle, all in Å. The move is from the atom's place in the crystal, and a positive outward move is away from the middle. Neighbours are counted out to the bonds' cutoffs.

| Atom | x | y | z | Move | Outward | Neighbours in the crystal, as cut and relaxed |
| --- | --- | --- | --- | --- | --- | --- |
| K 1 | 8.866 | 11.492 | −4.744 | 0.406 | −0.016 | 6, 4, 5 |
| K 2 | 2.979 | 13.078 | 4.837 | 0.299 | +0.092 | 6, 4, 4 |
| Br 3 | 0.850 | 12.181 | −5.971 | 0.340 | −0.007 | 3, 2, 2 |
| Br 4 | 6.948 | 2.325 | −5.676 | 0.151 | −0.020 | 2, 2, 2 |
| Br 5 | −0.187 | 8.413 | −5.255 | 0.074 | +0.066 | 3, 3, 3 |
| Br 6 | 2.997 | 2.871 | −5.981 | 1.189 | +0.945 | 2, 1, 1 |
| Br 7 | 4.027 | 14.369 | −5.020 | 0.299 | +0.268 | 2, 2, 2 |
| Br 8 | 6.891 | 8.946 | −4.971 | 0.695 | +0.659 | 3, 2, 2 |
| Br 9 | 9.885 | 4.615 | −4.396 | 0.263 | +0.222 | 2, 2, 2 |
| Br 10 | 0.631 | 15.413 | −3.667 | 0.190 | −0.185 | 3, 2, 2 |
| Br 11 | 3.625 | 10.632 | −3.455 | 0.035 | +0.032 | 3, 3, 3 |
| Br 12 | 6.430 | 5.541 | −3.334 | 0.117 | +0.115 | 2, 2, 2 |
| Br 13 | 9.408 | 0.868 | −2.930 | 0.038 | +0.030 | 2, 2, 2 |
| Br 14 | 2.994 | 6.645 | −2.478 | 0.026 | +0.020 | 2, 2, 2 |
| Br 15 | 5.451 | 1.924 | −2.228 | held |  | 2, 2, 2 |
| Br 16 | −0.020 | 11.706 | −2.223 | held |  | 3, 3, 3 |
| Br 17 | 6.732 | 12.345 | −1.812 | held |  | 2, 2, 3 |
| Br 18 | 1.575 | 2.647 | −1.543 | held |  | 2, 2, 2 |
| Br 19 | 9.273 | 7.591 | −1.536 | held |  | 2, 2, 2 |
| Br 20 | 3.052 | 13.614 | −1.056 | held |  | 2, 2, 2 |
| Br 21 | 5.694 | 8.734 | −0.650 | held |  | 2, 2, 2 |
| Br 22 | 8.657 | 3.734 | −0.501 | held |  | 2, 2, 2 |
| Br 23 | −1.138 | 14.596 | −0.348 | held |  | 2, 2, 2 |
| Br 24 | 2.161 | 9.767 | 0.177 | held |  | 2, 2, 2 |
| Br 25 | 5.066 | 5.010 | 0.464 | held |  | 2, 2, 2 |
| Br 26 | 8.029 | 0.010 | 0.595 | held |  | 2, 2, 2 |
| Br 27 | 8.936 | 10.782 | 1.019 | held |  | 2, 2, 2 |
| Br 28 | 4.392 | 1.055 | 1.492 | held |  | 2, 2, 2 |
| Br 29 | 1.147 | 6.326 | 1.565 | held |  | 2, 2, 2 |
| Br 30 | 5.246 | 12.018 | 1.756 | held |  | 2, 2, 2 |
| Br 31 | 8.257 | 6.858 | 2.172 | held |  | 2, 2, 2 |
| Br 32 | 1.012 | 12.830 | 2.181 | held |  | 3, 3, 3 |
| Br 33 | 0.348 | 1.907 | 2.231 | 0.090 | −0.036 | 2, 2, 2 |
| Br 34 | 4.368 | 7.901 | 2.848 | 0.016 | −0.011 | 2, 2, 2 |
| Br 35 | 7.361 | 3.222 | 3.277 | 0.124 | +0.109 | 2, 2, 2 |
| Br 36 | 8.314 | 13.810 | 3.343 | 0.053 | +0.013 | 2, 2, 2 |
| Br 37 | 0.408 | 9.117 | 3.639 | 0.216 | −0.202 | 3, 2, 2 |
| Br 38 | 3.870 | 4.124 | 4.318 | 0.266 | +0.213 | 2, 2, 2 |
| Br 39 | 5.133 | 15.421 | 4.812 | 0.596 | +0.551 | 3, 2, 2 |
| Br 40 | 7.910 | 10.100 | 4.927 | 0.258 | +0.222 | 2, 2, 2 |
| Br 41 | −0.209 | 6.010 | 5.936 | 1.322 | +1.036 | 2, 1, 1 |
| Br 42 | 3.032 | 0.349 | 5.205 | 0.141 | +0.084 | 3, 3, 3 |
| Br 43 | 6.783 | 6.512 | 5.620 | 0.189 | −0.023 | 2, 2, 2 |
| Br 44 | 0.100 | 12.258 | 6.006 | 0.292 | +0.029 | 3, 2, 2 |
| Y 45 | 4.541 | 1.222 | −4.707 | 0.156 | −0.100 | 6, 5, 5 |
| Y 46 | 8.619 | 7.096 | −4.140 | 0.187 | −0.112 | 6, 5, 5 |
| Y 47 | 1.970 | 12.972 | −3.655 | 0.078 | +0.049 | 6, 6, 6 |
| Y 48 | 7.835 | 3.118 | −3.139 | 0.032 | +0.023 | 6, 6, 6 |
| Y 49 | 4.391 | 11.199 | −0.749 | held |  | 6, 6, 6 |
| Y 50 | 10.290 | 1.479 | −0.237 | held |  | 6, 6, 6 |
| Y 51 | 3.463 | 7.264 | 0.281 | held |  | 6, 6, 6 |
| Y 52 | 7.606 | 13.219 | 0.714 | held |  | 6, 6, 6 |
| Y 53 | 5.921 | 5.572 | 3.140 | 0.053 | +0.053 | 6, 6, 6 |
| Y 54 | −0.950 | 11.569 | 3.641 | 0.104 | +0.081 | 6, 6, 6 |
| Y 55 | 5.117 | 1.600 | 3.964 | 0.164 | −0.074 | 6, 5, 5 |
| Y 56 | 9.182 | 7.637 | 4.631 | 0.160 | −0.087 | 6, 5, 5 |
| Ag 57 | 1.102 | 9.412 | −3.095 | 0.075 | +0.065 | 3, 3, 3 |
| Ag 58 | 0.377 | 15.501 | 2.619 | 0.159 | +0.150 | 4, 4, 4 |
| Au 59 | 0.654 | 6.901 | −1.881 | held |  | 2, 2, 2 |
| Au 60 | 1.300 | 4.533 | −0.050 | held |  | 2, 2, 2 |

These are the cut slab's bonds that have an atom within 2 Å of the outermost ones, with the same pairs of atoms after relaxing.

| Bond | Count | Mean and range as cut (Å) | Relaxed (Å) |
| --- | --- | --- | --- |
| Ag–Br | 2 | 2.759 (2.70 to 2.81) | 2.744 (2.71 to 2.78) |
| Y–Br | 26 | 2.797 (2.72 to 2.86) | 2.758 (2.59 to 2.85) |
| K–Br | 8 | 3.184 (3.11 to 3.28) | 3.308 (3.18 to 3.64) |

The surface stress f is the face's pull on the crystal along it. VASP printed these stresses for the slab's lowest point and then for the crystal, where a negative one is tension. x and y are those of the coordinates above, in which the surface cell's edges are (10.933, 0.000) and (−1.751, 15.639) Å.

```
  Direction    XX          YY          ZZ          XY          YZ          ZX
  in kB      -1.06582    -1.10926    -0.75702     0.12951     0.08396    -0.29052

  Direction    XX          YY          ZZ          XY          YZ          ZX
  in kB      -0.47281    -0.32043    -0.38301     0.03610     0.04674     0.06729
```

With the slab's cell of 4704.7 Å³, and the 2011.4 Å³ that its atoms fill in the crystal, f = −0.01 (σ_slab V_slab − σ_crystal V_crystal)/2A in N/m. So f_xx = −0.01 × (−1.066 × 4704.7 − (−0.473) × 2011.4)/(2 × 170.99) = 0.12 N/m, and likewise f_yy = 0.13 and f_xy = −0.02. Its principal values are 0.11 and 0.14 N/m. A positive value means that the face would shrink, and each is the mean of the slab's two sides.

The error bar of this face's principal stresses, in N/m, is 0.005 for the mesh, as tested on (001). It leaves out the thickness and the held atoms.

#### The (001) face

The slab has 60 atoms in 1 repeat of the crystal, and as cut is 15.1 Å thick between its outermost atoms, with 15.6 Å of vacuum. Its surface cell is 10.933 by 12.224 Å at 75.7°, with an area of 129.49 Å², and its k-mesh is 2×2×1. The cut breaks 4 Y–Br bonds, 3 K–Br bonds and 1 Ag–Br bond in each surface cell. For speed the projectors are applied in real space, here and in the crystal's run. Its two sides differ, so a dipole correction is applied, and the energy is the mean of the two. The 21 atoms nearest the middle are held.

The crystal itself is calculated first, in a cell with the same surface vectors and a 2×2×2 mesh, so that errors of the mesh cancel. VASP printed:

```
  FREE ENERGIE OF THE ION-ELECTRON SYSTEM (eV)
  ---------------------------------------------------
  free  energy   TOTEN  =     -1053.89767919 eV

  energy  without entropy=    -1053.89767919  energy(sigma->0) =    -1053.89767919

 POSITION                                       TOTAL-FORCE (eV/Angst)
 -----------------------------------------------------------------------------------
      3.20414      2.72592      1.56076         0.001416     -0.002267     -0.000491
     12.68235      5.35858      4.63086        -0.002108      0.001800      0.002376
     11.68012      1.57708     13.04702        -0.004458     -0.011495     -0.005056
      3.39558      4.59406     14.27651         0.000995      0.008789     -0.001599
      5.07775      9.55370     12.78581        -0.007581      0.004880     -0.006744
      7.89479     12.75367     14.01411         0.005324     -0.010432      0.004000
     11.18566      3.81289      9.51150         0.000600      0.002275      0.001288
     13.51524      6.71844     11.19985        -0.015702     -0.005743     -0.001261
      7.11967      6.75523      5.06007         0.008822      0.007827     -0.003240
      7.60904      4.98956      1.41117        -0.005668      0.009370     -0.015889
     10.35307      6.04570      6.63894         0.005636     -0.001525      0.005015
      9.95314      7.55224     10.10825         0.000636      0.001313      0.000222
      6.55540      8.76144      1.83688         0.009745      0.006154     -0.003358
      4.10130      5.77192      0.34962         0.006170      0.000711      0.008352
      8.95371      8.95790     13.58353        -0.011783      0.017336      0.006231
     10.45115      5.44875     13.43970         0.016010     -0.008773      0.005476
     11.26945      4.04179      2.20251        -0.013515      0.003402      0.000360
      3.48327      7.82431      3.86783         0.006040      0.004018      0.009293
      4.51530     12.06759      2.23826         0.009005      0.002219     -0.004045
      4.64386      4.06059      4.00839         0.016566     -0.010921     -0.008459
     12.89895      8.41508     14.73233        -0.005309      0.001180     -0.010434
     13.29837      9.35010      0.77942         0.011018     -0.005224     -0.001226
      8.56881     11.27176     10.20558        -0.008619     -0.000680      0.003656
      9.19726      9.73280      6.63665        -0.005203     -0.002983      0.004070
     12.16025     10.46196     11.58456        -0.000387      0.014023     -0.007412
     11.53242     11.98375     15.15610        -0.009187      0.003230     -0.006959
      4.85646      1.46969      7.05149         0.003411     -0.014164      0.002534
      5.66381     10.43314      5.51397         0.007914     -0.002011     -0.004090
      8.74919     11.73987      3.09460        -0.011190     -0.000599     -0.001357
     10.23506      8.15848      3.18509         0.008915     -0.009583     -0.005982
     12.77647      8.98583      7.87413        -0.013196      0.004015     -0.002920
      4.65049     12.21243      8.77026        -0.008965      0.000179      0.003345
      3.34962      5.26196      7.48990         0.007806      0.010866     -0.001127
      6.50874      8.18111      8.93341         0.021641     -0.010536      0.003850
     12.43929     11.15146      4.40807        -0.014544     -0.000719      0.003744
     11.84853      2.31230      5.80329         0.009848     -0.009248      0.000329
      7.35557      3.83467     15.18347         0.003576     -0.001410      0.001462
      7.78451      2.32542     11.69418         0.008646     -0.007093      0.007939
      8.83798      1.25278      1.14816         0.005501     -0.003183     -0.004598
      8.33339      3.06235      4.77770        -0.014157      0.002559     -0.000580
      6.48510      5.97554     12.25511        -0.006965      0.014708     -0.001838
      4.20097      3.14034     10.59608        -0.013605      0.004231      0.002722
      7.27053      4.41939      8.29761        -0.016051      0.015387      0.003416
     11.75964     12.75353      8.17081         0.016468     -0.003034      0.001085
      5.51638      6.29848      2.72968        -0.005358      0.003573      0.004319
     12.14172      6.36366      8.83033        -0.005111     -0.005002     -0.002283
      8.07012      6.46447     14.46521         0.000415     -0.006464      0.005155
     11.33353      7.93924     12.52276         0.002788      0.001244     -0.000942
      6.96612     10.82817      7.98831         0.000276      0.000082      0.002238
     13.79285     10.98705     13.79427        -0.000076     -0.002162      0.000265
      7.89450      9.34722      4.19909        -0.000646     -0.004443      0.000131
     11.10893     10.56511      2.02303         0.001091      0.005262      0.002280
      5.50727      3.36058     13.05791         0.001056     -0.000498      0.000555
     10.43023      1.74680      3.38812         0.002266     -0.001859     -0.001790
      6.39172      1.96758      9.33806         0.002000     -0.008793      0.003860
      9.61702      3.36238      7.22817         0.000460      0.005600     -0.001467
      2.57348      2.01383     15.04344        -0.006524      0.000863      0.001657
      4.63885      7.29111      6.25199         0.000724     -0.000711     -0.000569
      4.15704      8.72338      8.60014         0.003134      0.005704      0.001720
      4.80348     10.81731     10.73900        -0.000011     -0.011243      0.002769
 -----------------------------------------------------------------------------------
    total drift:                               -0.011074      0.043100     -0.058419
```

Its 60 atoms have −1053.8977 eV, or −17.56496 eV each, and its largest force is 0.024 eV/Å. Those leftover forces are taken off the slab's, and the work that they do is added back to its energy, so that only the face moves the atoms.

The slab's point 1:

```
       N       E                     dE             d eps       ncg     rms          rms(c)
DAV:   1    -0.104929398304E+04   -0.10493E+04   -0.10763E+01  3165   0.930E+00    0.537E+00
DAV:   2    -0.104925278792E+04    0.41195E-01   -0.13348E+00  4605   0.311E+00    0.487E+00
DAV:   3    -0.104912945733E+04    0.12333E+00   -0.20818E-01  4650   0.152E+00    0.343E+00
DAV:   4    -0.104908963784E+04    0.39819E-01   -0.24520E-01  4215   0.161E+00    0.308E+00
DAV:   5    -0.104908151532E+04    0.81225E-02   -0.63481E-02  4200   0.878E-01    0.138E+00
DAV:   6    -0.104908111825E+04    0.39708E-03   -0.16555E-02  4800   0.377E-01    0.295E-01
DAV:   7    -0.104907915987E+04    0.19584E-02   -0.57489E-03  4530   0.342E-01    0.400E-01
DAV:   8    -0.104907806442E+04    0.10954E-02   -0.19292E-03  4425   0.171E-01    0.116E-01
DAV:   9    -0.104907786649E+04    0.19793E-03   -0.64796E-04  4245   0.620E-02    0.112E-01
DAV:  10    -0.104907788717E+04   -0.20678E-04   -0.15877E-04  3540   0.688E-02    0.105E-01
DAV:  11    -0.104907821787E+04   -0.33070E-03   -0.50311E-04  3240   0.976E-02    0.297E-02
DAV:  12    -0.104907824077E+04   -0.22904E-04   -0.43653E-04  3675   0.497E-02    0.492E-02
DAV:  13    -0.104907855272E+04   -0.31195E-03   -0.16003E-04  2940   0.578E-02    0.501E-02
DAV:  14    -0.104907890219E+04   -0.34947E-03   -0.26991E-04  3195   0.570E-02    0.278E-02
DAV:  15    -0.104907917289E+04   -0.27071E-03   -0.20827E-04  3315   0.380E-02    0.166E-02
DAV:  16    -0.104907934209E+04   -0.16919E-03   -0.40059E-05  2655   0.227E-02    0.112E-02
DAV:  17    -0.104907956176E+04   -0.21967E-03   -0.35286E-05  2355   0.241E-02    0.954E-03
DAV:  18    -0.104907987476E+04   -0.31301E-03   -0.44005E-05  2670   0.203E-02    0.114E-02
DAV:  19    -0.104908041157E+04   -0.53681E-03   -0.64380E-05  2850   0.217E-02    0.996E-03
DAV:  20    -0.104908088227E+04   -0.47070E-03   -0.56902E-05  2820   0.208E-02    0.744E-03
DAV:  21    -0.104908114320E+04   -0.26092E-03   -0.25871E-05  2385   0.167E-02    0.677E-03
DAV:  22    -0.104908125106E+04   -0.10787E-03   -0.10486E-05  2040   0.174E-02    0.983E-03
DAV:  23    -0.104908129519E+04   -0.44125E-04   -0.99337E-06  2040   0.141E-02    0.651E-03
DAV:  24    -0.104908131773E+04   -0.22538E-04   -0.64219E-06  1860   0.149E-02    0.635E-03
DAV:  25    -0.104908134973E+04   -0.32004E-04   -0.47751E-06  1875   0.146E-02    0.424E-03
DAV:  26    -0.104908136400E+04   -0.14272E-04   -0.54205E-06  1995   0.107E-02
   1 F= -.10490814E+04 E0= -.10490814E+04  d E =-.263995E-80

  FREE ENERGIE OF THE ION-ELECTRON SYSTEM (eV)
  ---------------------------------------------------
  free  energy   TOTEN  =     -1049.08136400 eV

  energy  without entropy=    -1049.08136400  energy(sigma->0) =    -1049.08136400

 dipolmoment           0.000000      0.000000      0.904833 electrons x Angstroem

 POSITION                                       TOTAL-FORCE (eV/Angst)
 -----------------------------------------------------------------------------------
      3.63832      2.27417      8.32242        -0.042204      0.021338      0.027921
      1.71546      5.24871     11.57197        -0.021678      0.021324      0.061438
     12.40321      9.14350      7.25951         0.001808     -0.003340      0.041728
      8.72325      1.10226      8.33414        -0.020878      0.001359     -0.031547
      4.94950      5.11648      7.30894        -0.008711      0.000812     -0.032372
      6.87211      8.30653      8.75364        -0.029434      0.010759      0.052637
     11.59592      3.79889      9.00406         0.010012      0.031458     -0.019765
      1.52075      0.03361      9.21161         0.026661     -0.016393      0.045501
      8.78868     11.40877      9.88382         0.026412     -0.024531     -0.032614
     10.36860      8.00310     10.45213         0.008264     -0.001768     -0.007694
      3.42666      7.76711     10.73088         0.013837     -0.023735     -0.028518
      4.62458      3.88034     10.97895        -0.015073     -0.000158     -0.016872
     12.62456     11.14204     11.63315        -0.013938     -0.056319     -0.026490
      8.48502      3.10026     11.68939        -0.028323     -0.012508     -0.102954
      7.03478      6.57160     12.04416        -0.019560      0.013168     -0.026997
      5.69296     10.29800     12.49541         0.004969     -0.026270     -0.073451
      0.91543      2.31230     12.80387         0.177478     -0.058994      0.035892
      9.19726      9.73280     13.63723         0.047057     -0.047946     -0.066351
     10.35307      6.04570     13.63952         0.018351     -0.025701     -0.017066
      4.85646      1.46969     14.05208        -0.026139     -0.064276     -0.086340
      3.34962      5.26196     14.49048         0.033208      0.023204     -0.164546
     12.77647      8.98583     14.87471         0.001483      0.010065     -0.015034
      8.73294      0.90972     15.17139         0.059931      0.001905     -0.040581
      7.27053      4.41939     15.29819         0.031126      0.003850     -0.082453
      1.62380      0.36862     15.77084         0.075535     -0.062718     -0.218777
      6.50874      8.18111     15.93399         0.050568     -0.016785     -0.037758
     11.18566      3.81289     16.51208        -0.023668      0.044959     -0.123737
      9.95314      7.55224     17.10883        -0.068070     -0.049121     -0.065837
      8.56881     11.27176     17.20616        -0.077251     -0.020754     -0.121317
      4.20097      3.14034     17.59666        -0.026582     -0.046587      0.008630
      2.51775      6.74733     18.22124        -0.016145     -0.007191     -0.027479
     11.96354     10.47883     18.63830         0.008242      0.004102     -0.001955
      7.72174      2.35128     18.71386        -0.052137      0.013930      0.017138
      6.26308      5.96423     19.10403         0.001882     -0.003855     -0.020278
      5.08351      9.65615     19.85688         0.050357     -0.027335      0.003619
      0.39968      1.47555     19.36996        -0.019624      0.040090      0.003975
     10.29492      5.55745     20.69718        -0.013708     -0.042100      0.010328
      8.86142      8.98941     20.55303         0.015939      0.028890     -0.053122
      4.75483      0.87908     21.02732        -0.000791     -0.007049     -0.074897
      3.27173      4.58477     21.30612         0.017714     -0.066927     -0.063912
     12.87255      8.49442     21.73246        -0.048452      0.022451     -0.057757
     10.00541      0.46828     22.87633         0.086005     -0.056628     -0.045927
      7.19298      3.96433     22.25641        -0.012632     -0.005750     -0.089995
      6.20989      7.71917     23.11716         0.005767      0.016787     -0.056239
     11.39970     10.35987      9.31735        -0.052567      0.061049      0.032299
      5.35492      6.15614      9.70997         0.036234      0.075437      0.136753
     10.59898      1.64925     10.34244         0.024410      0.098030      0.015340
      7.92116      9.13348     11.23943        -0.040908      0.001598      0.071070
      9.61702      3.36238     14.22875        -0.022246      0.017704      0.111887
      6.96612     10.82817     14.98889        -0.082373      0.067639      0.220675
     12.14172      6.36366     15.83091        -0.060709      0.053992      0.254055
      6.39172      1.96758     16.33864        -0.083253      0.069162      0.341229
     11.22647      7.91892     19.59265         0.076328     -0.008990      0.083460
      5.43525      3.36929     20.16400         0.047944      0.033675      0.101089
     13.70386     11.01886     20.72508        -0.054180     -0.013174      0.079760
      7.68726      6.54884     21.32955         0.062415     -0.032001      0.072353
      4.63885      7.29111     13.25257        -0.063236      0.023982      0.006005
      2.42690      2.12043     20.78539         0.011167      0.028742     -0.040034
      4.15704      8.72338     15.60072         0.005463      0.025111      0.032185
      4.80348     10.81731     17.73958         0.007902     -0.037667      0.103699
 -----------------------------------------------------------------------------------
    total drift:                                0.058310      0.054778     -0.036899
```

The slab's point 2, which is its lowest:

```
       N       E                     dE             d eps       ncg     rms          rms(c)
DAV:   1    -0.103752765050E+04   -0.10375E+04   -0.81743E+02  3465   0.791E+01    0.113E+01
DAV:   2    -0.104862713583E+04   -0.11099E+02   -0.11225E+02  3750   0.216E+01    0.352E+00
DAV:   3    -0.104915074165E+04   -0.52361E+00   -0.48971E+00  4455   0.616E+00    0.288E+00
DAV:   4    -0.104916323407E+04   -0.12492E-01   -0.36681E-01  4695   0.165E+00    0.245E+00
DAV:   5    -0.104913581795E+04    0.27416E-01   -0.13628E-01  4365   0.126E+00    0.101E+00
DAV:   6    -0.104914876592E+04   -0.12948E-01   -0.10248E-01  4575   0.737E-01    0.552E-01
DAV:   7    -0.104914556512E+04    0.32008E-02   -0.18690E-02  4425   0.407E-01    0.379E-01
DAV:   8    -0.104914448892E+04    0.10762E-02   -0.68664E-03  4830   0.278E-01    0.173E-01
DAV:   9    -0.104914468565E+04   -0.19673E-03   -0.18432E-03  4710   0.108E-01    0.743E-02
DAV:  10    -0.104914503589E+04   -0.35025E-03   -0.60800E-04  4605   0.824E-02    0.447E-02
DAV:  11    -0.104914518403E+04   -0.14813E-03   -0.24802E-04  4320   0.470E-02    0.253E-02
DAV:  12    -0.104914534306E+04   -0.15904E-03   -0.56025E-05  2745   0.286E-02    0.141E-02
DAV:  13    -0.104914554898E+04   -0.20592E-03   -0.70590E-05  2895   0.231E-02    0.912E-03
DAV:  14    -0.104914568975E+04   -0.14076E-03   -0.29236E-05  2355   0.199E-02    0.802E-03
DAV:  15    -0.104914586004E+04   -0.17029E-03   -0.30044E-05  2280   0.181E-02    0.751E-03
DAV:  16    -0.104914605401E+04   -0.19398E-03   -0.40223E-05  2430   0.196E-02    0.434E-03
DAV:  17    -0.104914615328E+04   -0.99273E-04   -0.17966E-05  2280   0.172E-02    0.422E-03
DAV:  18    -0.104914622271E+04   -0.69429E-04   -0.96392E-06  1980   0.141E-02    0.461E-03
DAV:  19    -0.104914631803E+04   -0.95320E-04   -0.12788E-05  2295   0.143E-02    0.500E-03
DAV:  20    -0.104914643044E+04   -0.11241E-03   -0.12120E-05  2265   0.146E-02    0.290E-03
DAV:  21    -0.104914643956E+04   -0.91170E-05   -0.57765E-06  1920   0.121E-02
   1 F= -.10491464E+04 E0= -.10491464E+04  d E =-.350776E-88

  FREE ENERGIE OF THE ION-ELECTRON SYSTEM (eV)
  ---------------------------------------------------
  free  energy   TOTEN  =     -1049.14643956 eV

  energy  without entropy=    -1049.14643956  energy(sigma->0) =    -1049.14643956

 dipolmoment           0.000000      0.000000      0.850472 electrons x Angstroem

 POSITION                                       TOTAL-FORCE (eV/Angst)
 -----------------------------------------------------------------------------------
      3.57841      2.38140      8.32441        -0.008992      0.011691      0.004160
      1.70202      5.26994     11.61463        -0.005267      0.003592     -0.001612
     12.47486      9.17117      7.35544        -0.007281     -0.014174     -0.006536
      8.71690      1.14646      8.31655         0.003841      0.006131      0.020295
      4.96855      5.17774      7.34595        -0.010454      0.011897      0.007442
      6.77651      8.39200      8.80392         0.001916      0.019142      0.014842
     11.57097      3.88252      9.00678         0.004605     -0.018641      0.008382
      1.56287      0.10494      9.27660         0.020259      0.021458      0.022783
      8.75508     11.44630      9.87959        -0.017136      0.008371     -0.002581
     10.33391      8.03790     10.43395         0.000696      0.001729      0.001920
      3.39525      7.77442     10.76143         0.007206      0.009907      0.012400
      4.58744      3.90420     11.00346         0.012376     -0.012190      0.002279
     12.63712     11.16351     11.60745        -0.009101     -0.005971      0.021558
      8.47533      3.12156     11.67013        -0.007695     -0.003863      0.021199
      7.04324      6.59157     12.06196        -0.000072     -0.001952      0.002851
      5.67084     10.30340     12.49822         0.002506      0.008742      0.008571
      0.91543      2.31230     12.80387         0.137929     -0.027231      0.036401
      9.19726      9.73280     13.63723         0.047866     -0.017820     -0.016665
     10.35307      6.04570     13.63952        -0.016141     -0.011547      0.001914
      4.85646      1.46969     14.05208        -0.030580     -0.068280     -0.092760
      3.34962      5.26196     14.49048         0.030397      0.020779     -0.139102
     12.77647      8.98583     14.87471        -0.001637      0.013882     -0.022001
      8.73294      0.90972     15.17139         0.065493      0.007104     -0.054601
      7.27053      4.41939     15.29819         0.036382      0.005103     -0.093239
      1.62380      0.36862     15.77084         0.055552     -0.047051     -0.190603
      6.50874      8.18111     15.93399         0.050622     -0.012234     -0.037504
     11.18566      3.81289     16.51208        -0.027526      0.034140     -0.120908
      9.95314      7.55224     17.10883         0.009522     -0.078812     -0.051218
      8.56881     11.27176     17.20616        -0.066988     -0.026452     -0.138582
      4.20097      3.14034     17.59666        -0.020127     -0.031705     -0.032890
      2.55452      6.73584     18.19673        -0.010481     -0.014464     -0.000006
     11.98997     10.44317     18.65818        -0.010945      0.012906     -0.001988
      7.72228      2.35315     18.70274         0.009671     -0.013052      0.010410
      6.31195      5.94162     19.08337         0.002922      0.002919      0.003345
      5.12333      9.63638     19.84164        -0.017549      0.005817     -0.035126
     11.23878      1.46926     19.40187         0.003469      0.024457     -0.012264
     10.32593      5.50331     20.67351        -0.001140     -0.004701      0.009049
      8.89866      8.95717     20.50267        -0.018835      0.005793      0.010238
      4.74052      0.84121     20.88385         0.012999      0.004109     -0.014050
      3.26591      4.55289     21.25136         0.002211      0.001129     -0.018860
     12.87653      8.45263     21.73895         0.014547     -0.005873     -0.007080
     10.20541      0.30869     22.99346         0.072681     -0.004768     -0.022991
      7.21750      3.93919     22.23123         0.019179      0.007911      0.001484
      6.19209      7.74972     22.99741        -0.008533     -0.008264      0.007136
     11.35474     10.41995      9.33057         0.001346      0.011415     -0.002385
      5.34662      6.19199      9.76991        -0.004091      0.003440      0.008538
     10.59528      1.71203     10.32900        -0.000970      0.002760     -0.011654
      7.90189      9.16902     11.25283        -0.004774     -0.001759     -0.004824
      9.61702      3.36238     14.22875        -0.041482      0.006101      0.058191
      6.96612     10.82817     14.98889        -0.083055      0.072334      0.211975
     12.14172      6.36366     15.83091        -0.082451      0.059937      0.203566
      6.39172      1.96758     16.33864        -0.116446      0.053398      0.295566
     11.27144      7.87641     19.58978         0.010150     -0.010005     -0.006135
      5.45276      3.36394     20.15619         0.017387      0.005680     -0.001489
      2.81282     10.96707     20.74753         0.018241     -0.014794      0.013771
      7.73771      6.52241     21.30935         0.010062     -0.012173     -0.007823
      4.63885      7.29111     13.25257        -0.075931      0.028344      0.002425
      2.43322      2.11224     20.64798        -0.002918     -0.009225     -0.022660
      4.15704      8.72338     15.60072         0.005586      0.022543      0.027183
      4.80348     10.81731     17.73958         0.020980     -0.037661      0.120270
 -----------------------------------------------------------------------------------
    total drift:                                0.040768      0.045295      0.022940
```

The whole job in r²SCAN+rVV10, with the crystal's run, took 128 minutes on a machine with 60 CPU cores. For each point the relaxation's driver returned the following. Its force is the largest on a free atom, after the crystal's are taken off.

| Point | Energy (eV) | Work added back (eV) | Largest force (eV/Å) | Surface energy (J/m²) | Expected further fall (J/m²) | Electronic cycles |
| --- | --- | --- | --- | --- | --- | --- |
| 1 | −1049.0814 | −0.0032 | 0.157 | 0.2978 | 0.0041 | 26 |
| 2 | −1049.1464 | −0.0076 | 0.076 | 0.2935 | 0.0010 | 21 |

At the lowest point, γ = (E_slab + W − N e_crystal)/2A = (−1049.1464 + (−0.0076) − 60 × (−17.56496))/(2 × 129.49) = 0.01832 eV/Å², or 0.293 J/m². PET-MAD gave 0.292. The largest force on a held atom is 0.32 eV/Å. The relaxation ends here, since a further step is expected to gain under 0.004 J/m².

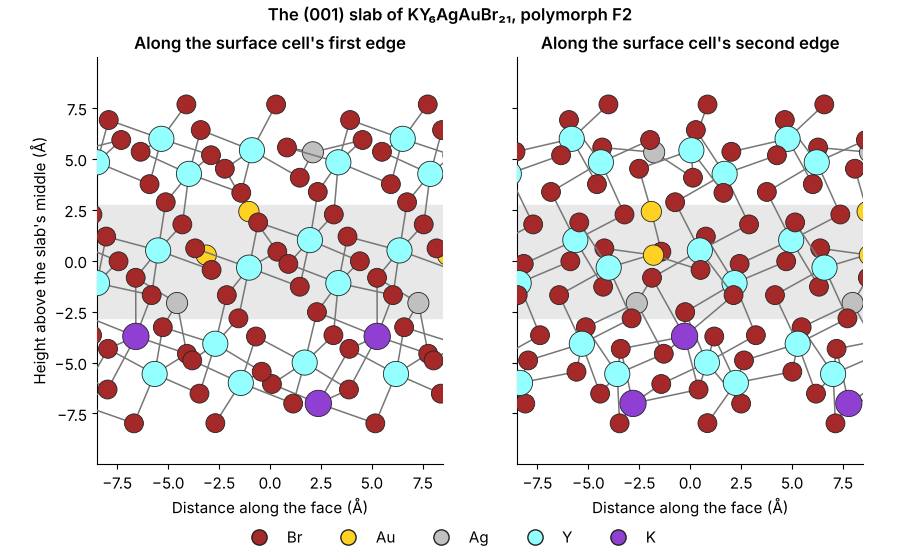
The (001) slab at its lowest point in DFT, seen edge on from two directions, with vacuum above and below. The grey band spans the atoms that were held where the crystal has them.

To test the mesh, the first point is run again on 3×3×1, with the crystal on 3×3×2. The crystal's energy and then the slab's:

```
  FREE ENERGIE OF THE ION-ELECTRON SYSTEM (eV)
  ---------------------------------------------------
  free  energy   TOTEN  =     -1053.89806535 eV

  energy  without entropy=    -1053.89806535  energy(sigma->0) =    -1053.89806535

  FREE ENERGIE OF THE ION-ELECTRON SYSTEM (eV)
  ---------------------------------------------------
  free  energy   TOTEN  =     -1049.08106386 eV

  energy  without entropy=    -1049.08106386  energy(sigma->0) =    -1049.08106386
```

With −0.0032 eV of work added back, they give 0.2978 J/m² against 0.2978, a change of 0.0000.

Once relaxed it has Br outermost. The atom that moved most is Br 5, by 2.85 Å. The atoms are numbered in the order of VASP's output. In the table x and y lie in the face and z is the height above the slab's middle, all in Å. The move is from the atom's place in the crystal, and a positive outward move is away from the middle. Neighbours are counted out to the bonds' cutoffs.

| Atom | x | y | z | Move | Outward | Neighbours in the crystal, as cut and relaxed |
| --- | --- | --- | --- | --- | --- | --- |
| K 1 | 3.578 | 2.381 | −7.007 | 0.561 | +0.237 | 6, 3, 4 |
| K 2 | 1.702 | 5.270 | −3.717 | 0.102 | +0.017 | 6, 6, 6 |
| Br 3 | 12.475 | 9.171 | −7.976 | 0.944 | +0.425 | 2, 1, 1 |
| Br 4 | 8.717 | 1.146 | −7.015 | 0.233 | −0.168 | 2, 2, 2 |
| Br 5 | 4.969 | 5.178 | −7.986 | 2.854 | +1.066 | 2, 1, 2 |
| Br 6 | 6.777 | 8.392 | −6.528 | 0.432 | +0.034 | 2, 2, 2 |
| Br 7 | 11.571 | 3.883 | −6.325 | 0.393 | +0.196 | 3, 3, 3 |
| Br 8 | 1.563 | 0.105 | −6.055 | 0.145 | −0.038 | 3, 2, 2 |
| Br 9 | 8.755 | 11.446 | −5.452 | 0.364 | +0.216 | 2, 2, 2 |
| Br 10 | 10.334 | 8.038 | −4.898 | 0.293 | −0.248 | 2, 2, 2 |
| Br 11 | 3.395 | 7.774 | −4.570 | 0.147 | +0.107 | 3, 3, 3 |
| Br 12 | 4.587 | 3.904 | −4.328 | 0.166 | +0.006 | 3, 3, 3 |
| Br 13 | 12.637 | 11.164 | −3.724 | 0.281 | −0.199 | 2, 2, 2 |
| Br 14 | 8.475 | 3.122 | −3.662 | 0.188 | +0.108 | 2, 2, 2 |
| Br 15 | 7.043 | 6.592 | −3.270 | 0.181 | −0.001 | 3, 3, 3 |
| Br 16 | 5.671 | 10.303 | −2.833 | 0.131 | +0.016 | 2, 2, 2 |
| Br 17 | 0.915 | 2.312 | −2.528 | held |  | 3, 3, 3 |
| Br 18 | 9.197 | 9.733 | −1.694 | held |  | 2, 2, 2 |
| Br 19 | 10.353 | 6.046 | −1.692 | held |  | 3, 3, 3 |
| Br 20 | 4.856 | 1.470 | −1.280 | held |  | 2, 2, 2 |
| Br 21 | 3.350 | 5.262 | −0.841 | held |  | 3, 3, 3 |
| Br 22 | 12.776 | 8.986 | −0.457 | held |  | 2, 2, 2 |
| Br 23 | 8.733 | 0.910 | −0.160 | held |  | 2, 2, 2 |
| Br 24 | 7.271 | 4.419 | −0.033 | held |  | 2, 2, 2 |
| Br 25 | 1.624 | 0.369 | 0.439 | held |  | 2, 2, 2 |
| Br 26 | 6.509 | 8.181 | 0.602 | held |  | 2, 2, 2 |
| Br 27 | 11.186 | 3.813 | 1.180 | held |  | 2, 2, 2 |
| Br 28 | 9.953 | 7.552 | 1.777 | held |  | 2, 2, 2 |
| Br 29 | 8.569 | 11.272 | 1.875 | held |  | 2, 2, 2 |
| Br 30 | 4.201 | 3.140 | 2.265 | held |  | 2, 2, 2 |
| Br 31 | 2.555 | 6.736 | 2.865 | 0.033 | −0.004 | 2, 2, 2 |
| Br 32 | 11.990 | 10.443 | 3.327 | 0.186 | +0.073 | 2, 2, 2 |
| Br 33 | 7.722 | 2.353 | 3.371 | 0.069 | +0.008 | 2, 2, 2 |
| Br 34 | 6.312 | 5.942 | 3.752 | 0.247 | −0.172 | 2, 2, 2 |
| Br 35 | 5.123 | 9.636 | 4.510 | 0.109 | +0.055 | 2, 2, 2 |
| Br 36 | 0.306 | 1.469 | 4.070 | 0.790 | −0.646 | 2, 2, 2 |
| Br 37 | 10.326 | 5.503 | 5.342 | 0.270 | +0.233 | 2, 2, 2 |
| Br 38 | 8.899 | 8.957 | 5.171 | 0.098 | −0.081 | 2, 2, 2 |
| Br 39 | 4.741 | 0.841 | 5.552 | 0.195 | −0.131 | 2, 2, 2 |
| Br 40 | 3.266 | 4.553 | 5.920 | 0.138 | −0.026 | 3, 2, 2 |
| Br 41 | 12.877 | 8.453 | 6.407 | 0.044 | +0.006 | 2, 2, 2 |
| Br 42 | 10.205 | 0.309 | 7.662 | 1.902 | +0.837 | 2, 1, 1 |
| Br 43 | 7.218 | 3.939 | 6.900 | 0.179 | +0.047 | 3, 2, 2 |
| Br 44 | 6.192 | 7.750 | 7.666 | 0.391 | +0.114 | 3, 1, 1 |
| Y 45 | 11.355 | 10.420 | −6.001 | 0.419 | −0.307 | 6, 5, 5 |
| Y 46 | 5.347 | 6.192 | −5.562 | 0.204 | −0.040 | 6, 5, 5 |
| Y 47 | 10.595 | 1.712 | −5.003 | 0.179 | +0.060 | 6, 6, 6 |
| Y 48 | 7.902 | 9.169 | −4.079 | 0.186 | −0.053 | 6, 6, 6 |
| Y 49 | 9.617 | 3.362 | −1.103 | held |  | 6, 6, 6 |
| Y 50 | 6.966 | 10.828 | −0.343 | held |  | 6, 6, 6 |
| Y 51 | 12.142 | 6.364 | 0.499 | held |  | 6, 6, 6 |
| Y 52 | 6.392 | 1.968 | 1.007 | held |  | 6, 6, 6 |
| Y 53 | 11.271 | 7.876 | 4.258 | 0.111 | +0.066 | 6, 6, 6 |
| Y 54 | 5.453 | 3.364 | 4.825 | 0.112 | +0.098 | 6, 6, 6 |
| Y 55 | 2.813 | 10.967 | 5.416 | 0.070 | −0.047 | 6, 5, 5 |
| Y 56 | 7.738 | 6.522 | 5.978 | 0.372 | −0.156 | 6, 5, 5 |
| Ag 57 | 4.639 | 7.291 | −2.079 | held |  | 3, 3, 3 |
| Ag 58 | 2.433 | 2.112 | 5.316 | 1.407 | −1.396 | 4, 3, 3 |
| Au 59 | 4.157 | 8.723 | 0.269 | held |  | 2, 2, 2 |
| Au 60 | 4.803 | 10.817 | 2.408 | held |  | 2, 2, 2 |

These are the cut slab's bonds that have an atom within 2 Å of the outermost ones, with the same pairs of atoms after relaxing.

| Bond | Count | Mean and range as cut (Å) | Relaxed (Å) |
| --- | --- | --- | --- |
| Ag–Br | 1 | 2.815 (2.81) | 2.648 (2.65) |
| Y–Br | 21 | 2.797 (2.72 to 2.88) | 2.747 (2.59 to 2.85) |
| K–Br | 4 | 3.142 (3.10 to 3.22) | 3.235 (3.14 to 3.37) |

The surface stress f is the face's pull on the crystal along it. VASP printed these stresses for the slab's lowest point and then for the crystal, where a negative one is tension. x and y are those of the coordinates above, in which the surface cell's edges are (10.933, 0.000) and (3.027, 11.844) Å.

```
  Direction    XX          YY          ZZ          XY          YZ          ZX
  in kB      -0.21986    -0.40401    -0.45306     0.40341    -0.27573     0.24567

  Direction    XX          YY          ZZ          XY          YZ          ZX
  in kB      -0.49055    -0.39527    -0.32700     0.11970    -0.03198    -0.03374
```

With the slab's cell of 3970.6 Å³, and the 2011.4 Å³ that its atoms fill in the crystal, f = −0.01 (σ_slab V_slab − σ_crystal V_crystal)/2A in N/m. So f_xx = −0.01 × (−0.220 × 3970.6 − (−0.491) × 2011.4)/(2 × 129.49) = 0.00 N/m, and likewise f_yy = 0.03 and f_xy = −0.05. Its principal values are −0.04 and 0.07 N/m. A positive value means that the face would shrink, and each is the mean of the slab's two sides.

At point 1, one step from the lowest, the slab's stress was:

```
  Direction    XX          YY          ZZ          XY          YZ          ZX
  in kB      -0.73555    -0.66514    -1.18234     0.44993    -0.61688     0.48296
```

That step changes a principal value by at most 0.06 N/m.

At the starting geometry the slab's stress and the crystal's on the finer mesh were:

```
  Direction    XX          YY          ZZ          XY          YZ          ZX
  in kB      -0.70873    -0.63672    -1.16997     0.45004    -0.61523     0.47901

  Direction    XX          YY          ZZ          XY          YZ          ZX
  in kB      -0.50084    -0.40430    -0.33644     0.11957    -0.03167    -0.03411
```

There f_xx, f_yy and f_xy are 0.07, 0.07 and −0.06 N/m on the usual mesh, and 0.07, 0.07 and −0.06 on the finer. The largest change of a principal value is 0.01 N/m.

The error bar of this face's principal stresses, in N/m, is 0.064 for the last step and 0.005 for the mesh, which combine as √(0.064² + 0.005²) = 0.064. It leaves out the thickness and the held atoms.

By Tersoff and Hamann's rule, an STM's current follows the density of the states between the Fermi level and the bias, at the tip. The tip is set to follow the density that those states have on average 2.5 Å above the outermost atom, or 8 times their largest near 5 Å if that is more. From VASP's partial densities the program returned:

| States | Window on the slab's zero (eV) | Levels in it | Density followed (e/Å³) | Lowest and highest tip (Å) | Corrugation (Å) |
| --- | --- | --- | --- | --- | --- |
| filled | −3.63 to −3.12 | 16 | 2.71e−05 | −1.77 and 3.31 | at least 5.08 |
| empty | −0.40 to 0.11 | 25 | 4.60e−07 | 0.50 and 3.48 | 2.98 |

The tip is kept between −2.0 and 5 Å. An image that rests on few levels depends on the k-mesh. A crystal with a gap would have to be doped, or be a thin film on a conductor, to be imaged.

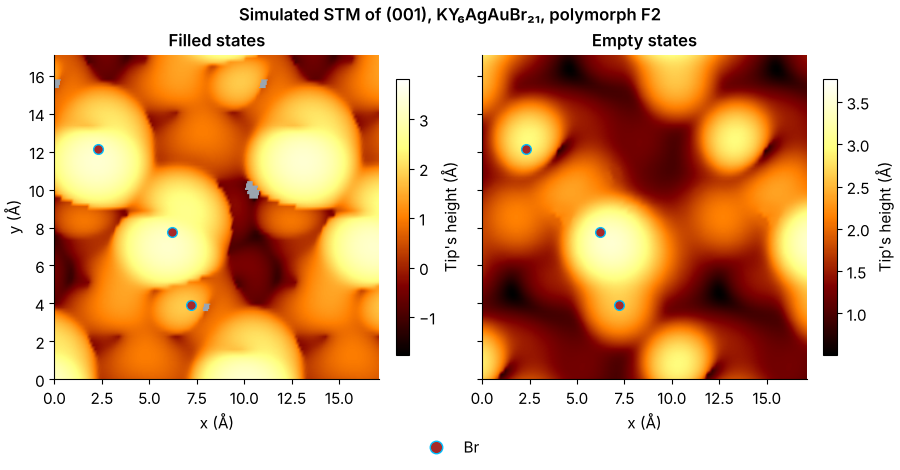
The (001) slab's upper side in a simulated constant-current STM, from its filled and empty states within 0.5 eV of the gap. Heights are from the outermost atom, and the atoms within 1.2 Å of that are marked in the left half. In the grey areas the tip came within 1.5 Å of an atom, or within 0.15 Å of its lowest allowed height, before it reached that current, and gaps of under about 1 Å between such areas are grey too.

### What the slabs give

| Face | DFT (J/m²) | PET-MAD (J/m²) | Ratio | 2γ in DFT (meV/Å²) |
| --- | --- | --- | --- | --- |
| (1 −1 1) | 0.085 | 0.094 | 0.90 | 10.6 |
| (010) | 0.240 | 0.241 | 0.99 | 29.9 |
| (001) | 0.293 | 0.292 | 1.01 | 36.6 |

The errors of (1 −1 1) in J/m² are 0.000 for further relaxation, 0.001 for the thickness and 0.000 for the mesh, which combine as √(0.000² + 0.001² + 0.000²) = 0.001 (rounded up to 0.01). The errors of (010) in J/m² are 0.001 for further relaxation, 0.012 for the thickness and 0.000 for the mesh, which combine as √(0.001² + 0.012² + 0.000²) = 0.012. The errors of (001) in J/m² are 0.001 for further relaxation and 0.000 for the mesh, which combine as √(0.001² + 0.000²) = 0.001 (rounded up to 0.01). The mesh's was found on (001), and is taken for every face. The error bars cover further relaxation and the mesh, and on (1 −1 1) and (010) alone the thickness. They don't cover the functional's own error.

The least work that parts the crystal along (1 −1 1) is that of making two faces, 2γ = 0.170 J/m². A real crack takes more. Since that cut breaks no bond of the first shells, it is also the energy of peeling thick flakes apart there.

### Other orderings of this polymorph

Each of these is ranked in the same way, and the faces below are calculated in DFT. Its indices refer to its own conventional cell, so they needn't name the same plane.

#### F2-2

It stands for 32% of the weight, and its P1 cell has a = 10.908, b = 12.232 and c = 15.801 Å, α = 82.3°, β = 83.5° and γ = 75.8°. In PET-MAD its faces have (1 −1 1) 0.093, (0 1 −1) 0.242, (010) 0.243, (100) 0.255, (101) 0.261, (001) 0.279, (1 1 −1) 0.298, (1 0 −1) 0.349, (011) 0.383, (111) 0.399, (110) 0.433, (321) 0.542 and (1 1 −4) 0.755 J/m².

##### The (1 −1 1) face of F2-2

The slab has 120 atoms in 2 repeats of the crystal, and as cut is 10.4 Å thick between its outermost atoms, with 15.6 Å of vacuum. Its surface cell is 18.157 by 18.281 Å at 71.3°, with an area of 314.39 Å², and its k-mesh is 1×1×1. The cut breaks no bond of the crystal's first shells. For speed the projectors are applied in real space, here and in the crystal's run. Its two sides differ, so a dipole correction is applied, and the energy is the mean of the two. The 42 atoms nearest the middle are held.

The crystal itself is calculated first, in a cell with the same surface vectors and a 1×1×3 mesh, so that errors of the mesh cancel. VASP printed:

```
  FREE ENERGIE OF THE ION-ELECTRON SYSTEM (eV)
  ---------------------------------------------------
  free  energy   TOTEN  =     -1053.86246756 eV

  energy  without entropy=    -1053.86246756  energy(sigma->0) =    -1053.86246756

 POSITION                                       TOTAL-FORCE (eV/Angst)
 -----------------------------------------------------------------------------------
     18.07842     12.60361      3.10178         0.002093      0.003098     -0.000236
     18.67631      8.51066      3.56575         0.000998     -0.002665      0.001949
     16.89537     14.95804      1.45585         0.001403      0.003869     -0.013035
     16.89001     10.15346      1.54187        -0.007294     -0.000164     -0.008684
     10.01409     -0.69588      4.98090        -0.004706      0.002992      0.000200
     15.59503     11.98282      4.87501        -0.007359      0.001778      0.018557
      8.92287      7.26108      4.70327        -0.002487      0.002069      0.008483
      9.41324      3.32684      4.75776        -0.004758     -0.006368     -0.000406
      2.04920      2.25250      4.81506         0.002769      0.007615      0.007369
     16.63925      4.12678      4.73659        -0.009620     -0.001598      0.002746
      6.79970      7.10338      1.54882        -0.005265     -0.002636     -0.000583
     10.34690      5.35419      1.67128         0.005983      0.000816     -0.003695
     -0.04850      2.14768      1.63304        -0.006055     -0.003540      0.001749
     17.49760      6.10058      1.68059         0.000496     -0.006603     -0.003188
     14.03289      3.89003      1.59884         0.002267      0.006967     -0.010807
     12.87685      5.53048      4.87413        -0.011045     -0.014673      0.004141
      3.06340      8.86880      1.64627         0.009036      0.001691     -0.011353
      3.05079      4.59640      1.52236         0.005000      0.004407     -0.011283
      1.93168     10.90688      4.94373         0.009578     -0.009165      0.007206
      1.97220      6.10995      4.94711        -0.008965     -0.011200      0.010491
     13.07275      1.58992      4.74266        -0.003113     -0.000938     -0.008553
     13.62823     -2.28609      4.75562         0.003048      0.005285      0.009230
      6.13220     -3.49371      4.73491         0.000019      0.002958     -0.008097
      2.62592     -1.64454      4.68353         0.001836      0.006554     -0.000283
     10.93217      1.48981      1.55828        -0.005616      0.000250      0.005640
     14.54557     -0.38644      1.66063         0.004681      0.000902      0.000709
      9.81098     13.80927      1.61885        -0.004691      0.002118      0.002228
      3.58438      0.45775      1.68520         0.005410      0.002143     -0.003053
      5.91469     15.47376      1.51577         0.014296      0.007359     -0.008845
     -1.05107     -0.18514      4.79103         0.004657      0.001995      0.009835
      7.23987      3.04746      1.34467         0.001048      0.000640     -0.010710
      7.00614     -1.26387      1.23102        -0.009110     -0.001550     -0.002058
      5.63554      4.93890      4.63427        -0.001146      0.000569      0.006602
      5.84140      0.42843      5.18822        -0.013005     -0.010327      0.017289
     -0.84241     -4.14951      4.68587        -0.005157      0.000479      0.001136
      5.43773      9.06383      4.74051         0.002975     -0.003837     -0.004938
     15.79930      8.04455      4.86701         0.002488      0.001450     -0.001444
     12.29915      9.86478      4.64795        -0.004922      0.003980      0.003829
     20.98907     12.95562      1.59410        -0.006113      0.000429     -0.001412
      6.32334     11.07319      1.60447         0.001199     -0.000219      0.003059
     13.81643      7.81967      1.66791        -0.003937     -0.007448     -0.001118
     13.28072     11.83750      1.50263         0.001908      0.005076     -0.003235
      9.93808      9.70949      1.47007         0.019545      0.002211     -0.023731
      8.74567     11.33375      4.71114         0.004144     -0.000333      0.016004
      0.85714      4.29404      3.22556         0.006944      0.000660     -0.003830
      7.97902      5.10439      3.17002         0.001666      0.004925     -0.003683
     15.08407      5.90071      3.19838         0.003672      0.003846      0.004983
     11.79179      3.53815      3.24918         0.003069     -0.002723     -0.003487
      5.04934     -1.45540      3.21792         0.002413     -0.001816      0.000969
     12.11652     -0.51834      3.08279        -0.002371     -0.000057      0.006222
      1.16136      0.13704      3.12161        -0.001670      0.003402      0.005933
     -2.17846     -2.19354      3.20903        -0.001118     -0.001923     -0.000685
     14.70526     10.09798      3.18687         0.002060     -0.000422     -0.003702
      4.01595     10.95367      3.20287         0.002249      0.001467      0.000535
     11.00678     11.75036      3.09476         0.000771      0.001291      0.008126
      7.76800      9.25488      3.13514        -0.005155     -0.004137     -0.004929
      4.05253      6.78128      3.13096        -0.000813     -0.002556     -0.000689
      4.31852      2.92100      3.24586        -0.001024      0.008122     -0.004455
      6.77242      1.60035      3.26012         0.006813     -0.008763     -0.001691
      8.49216     -0.88123      3.10036        -0.000021      0.002250      0.002675
 -----------------------------------------------------------------------------------
    total drift:                               -0.053464      0.002244     -0.027097
```

Its 60 atoms have −1053.8625 eV, or −17.56437 eV each, and its largest force is 0.031 eV/Å. Those leftover forces are taken off the slab's, and the work that they do is added back to its energy, so that only the face moves the atoms.

The slab's point 1:

```
       N       E                     dE             d eps       ncg     rms          rms(c)
DAV:   1    -0.210442131264E+04   -0.21044E+04   -0.40671E-05  1020   0.515E-02    0.140E-01
DAV:   2    -0.210442133821E+04   -0.25570E-04   -0.17249E-04  1155   0.624E-02    0.113E-01
DAV:   3    -0.210442147874E+04   -0.14053E-03   -0.48145E-04  1815   0.586E-02    0.560E-02
DAV:   4    -0.210442158960E+04   -0.11086E-03   -0.42189E-05  1020   0.233E-02    0.272E-02
DAV:   5    -0.210442175161E+04   -0.16200E-03   -0.21487E-05  1020   0.201E-02    0.196E-02
DAV:   6    -0.210442182083E+04   -0.69221E-04   -0.14693E-05   855   0.255E-02    0.778E-03
DAV:   7    -0.210442187645E+04   -0.55625E-04   -0.10715E-05   840   0.151E-02    0.143E-02
DAV:   8    -0.210442191498E+04   -0.38528E-04   -0.80704E-06   810   0.159E-02    0.737E-03
DAV:   9    -0.210442203688E+04   -0.12190E-03   -0.91235E-06  1050   0.120E-02    0.167E-02
DAV:  10    -0.210442226518E+04   -0.22830E-03   -0.23843E-05  1050   0.148E-02    0.131E-02
DAV:  11    -0.210442229977E+04   -0.34590E-04   -0.13974E-05   870   0.170E-02
   1 F= -.21044223E+04 E0= -.21044223E+04  d E =-.213258E-69

  FREE ENERGIE OF THE ION-ELECTRON SYSTEM (eV)
  ---------------------------------------------------
  free  energy   TOTEN  =     -2104.42229977 eV

  energy  without entropy=    -2104.42229977  energy(sigma->0) =    -2104.42229977

 dipolmoment           0.000000      0.000000     -0.041545 electrons x Angstroem

 POSITION                                       TOTAL-FORCE (eV/Angst)
 -----------------------------------------------------------------------------------
     18.06970     12.60671      9.63677         0.008885      0.001099      0.002506
     18.66799      8.51369     10.10557        -0.004318     -0.003518     -0.000184
     12.60552      5.68828     16.08575         0.010074      0.007717      0.000559
     13.19624      1.61302     16.55131        -0.001451      0.000464     -0.007450
     12.87061     16.05183      7.74941        -0.003164     -0.001334      0.010712
      7.24049      3.03908      7.89706         0.012838      0.004086     -0.004256
     16.91101     14.98283      7.98352         0.006842      0.020227     -0.013965
      9.94838      9.69206      8.02578         0.011300      0.005324      0.003291
     13.26564     11.81661      8.03145        -0.015190     -0.012950      0.026498
      5.92769     15.46798      8.08208        -0.006596      0.011378      0.013380
      3.03359      4.58343      8.06132         0.014375      0.014617     -0.015679
     16.87542     10.15479      8.06633        -0.002648      0.006699     -0.003260
      6.81239      7.10156      8.08194        -0.006003      0.000205      0.006397
     10.94238      1.49736      8.09532         0.010532     -0.002146      0.015160
     21.00339     12.96391      8.12244         0.001497     -0.009581     -0.000617
     14.04674      3.86408      8.16602         0.006520      0.024644      0.020017
      6.32750     11.07482      8.13678        -0.016321     -0.013997      0.032503
      9.80545     13.81019      8.17406         0.002650     -0.022969      0.020602
     18.12687      2.13371      8.16922         0.023979     -0.005071      0.036878
      3.06803      8.86342      8.21109         0.006576      0.009318     -0.002970
     20.41857     16.93352      8.19304        -0.014632      0.001913      0.014470
     13.82165      7.80558      8.20126         0.008444      0.004225      0.017505
     10.34761      5.35801      8.21291         0.007755     -0.022398      0.012719
     17.48499      6.08567      8.21765        -0.002468     -0.003363      0.003451
      3.56774      0.43547      8.21275        -0.014861      0.006156     -0.008756
      5.63554      4.93890     11.18325         0.008857     -0.006198     -0.011342
     12.29915      9.86478     11.19693         0.028971     -0.009596      0.010235
      8.48733     15.67093     11.23251         0.052454     -0.012798      0.016931
      5.01900     13.16597     11.23485        -0.007688      0.007049      0.011022
      8.92287      7.26108     11.25225        -0.018951      0.015052     -0.002043
      8.74567     11.33375     11.26012        -0.025473     -0.023126      0.004910
     11.99361     13.82177     11.28388        -0.002173      0.019378     -0.032615
     16.63925      4.12678     11.28557         0.002797     -0.006863     -0.000032
      5.43773      9.06383     11.28949         0.006040      0.011990     -0.022534
     13.07275      1.58992     11.29164        -0.006354      0.013627     -0.012807
     19.48964     15.02939     11.30460         0.006933      0.008207     -0.041504
      9.41324      3.32684     11.30674        -0.020656      0.000502      0.001152
     22.96685     17.13034     11.34001        -0.035970     -0.000738      0.035925
      2.04920      2.25250     11.36404         0.005419      0.026551      0.001000
     15.79930      8.04455     11.41599        -0.010234      0.017384     -0.013383
     12.87685      5.53048     11.42310        -0.013221     -0.029527      0.010499
     15.59503     11.98282     11.42398        -0.014422     -0.041496     -0.032517
     20.08818     10.90688     11.49271         0.009890      0.015319     -0.014132
     20.12870      6.10995     11.49609        -0.030092     -0.011379      0.004492
     15.87551     16.61960     11.52988        -0.051278     -0.013116     -0.108500
      5.84140      0.42843     11.73720        -0.020249     -0.038033      0.021261
      7.38841      9.14150     14.19924         0.010357      0.015764      0.013274
      7.62213     13.45283     14.31289         0.017266      0.004360      0.008440
     11.41621      8.04794     14.42407         0.007610      0.006794      0.011749
      4.45893      2.79938     14.43829         0.001735      0.013712     -0.008572
      7.80157      4.92740     14.47084        -0.008025     -0.029868      0.047772
     18.59204      8.56365     14.48398         0.028529      0.020652     -0.025882
     21.58955     15.00177     14.49058        -0.006438      0.007502      0.011948
     11.41086      3.24336     14.51009        -0.018815     -0.012897      0.031748
      1.32055      0.19328     14.51704        -0.002829     -0.000265      0.038133
     11.31443     11.89518     14.52650        -0.010623     -0.009026      0.004666
     15.50992      6.04552     14.56232         0.010531     -0.062883      0.031679
     14.41515     14.29541     14.56706         0.043066      0.011941     -0.022841
     19.00069      4.16309     14.57269        -0.046555     -0.015303      0.022201
      4.33182      6.89916     14.58707         0.017086      0.008219      0.009699
     18.49026     12.55306     14.60126         0.016617      0.014094      0.021207
     15.74075      1.95869     14.61449         0.042907      0.018209      0.073919
     14.92783     10.01893     14.62885        -0.037024      0.022636     -0.010898
      8.33728      0.90956     14.63613         0.023479     -0.006435      0.021624
     10.72917     15.75957     14.63950        -0.032218      0.005547     -0.019860
     17.87986     16.50595     14.64881         0.003265     -0.002192      0.012011
      3.96664     10.86312     14.65342         0.027608      0.004166     -0.001064
      6.02384     15.33750     17.60336        -0.012082      0.018209      0.001307
      6.80583      2.94335     17.62201         0.023289      0.012609     -0.010977
      3.01821      8.77349     17.65688        -0.006341      0.005950     -0.012877
     17.70323      6.26968     17.64712        -0.004953      0.005142     -0.034317
      3.43820      0.35488     17.67895        -0.019388      0.011677     -0.006253
      3.26104      4.43586     17.67806         0.000290     -0.011237     -0.008159
      6.51537      6.91078     17.70938        -0.018386     -0.009783     -0.014740
     17.02174     14.53716     17.71096         0.010211      0.009181     -0.008952
     18.15864      2.20047     17.76537        -0.009183     -0.010580     -0.029063
     13.44153     12.00326     17.71534        -0.011273      0.008095     -0.021703
     14.01854      8.13479     17.73362         0.023017      0.001806     -0.003393
      9.81505     13.76963     17.76321         0.002992      0.021504     -0.009985
     17.48702     10.22249     17.75143        -0.006973     -0.006631     -0.018065
     20.58231     12.65978     17.79546         0.006423     -0.002709     -0.016384
     10.30577      1.12558     17.85795         0.012858     -0.003246      0.001813
     13.25112     15.94044     17.82975         0.008699     -0.006039     -0.009564
     10.12532      5.04567     17.86015        -0.015229     -0.003141      0.030334
     14.63010      4.00044     17.95559         0.026826     -0.008747     -0.028565
     20.50724     16.51229     17.92520         0.002025     -0.002598      0.000456
     10.39059      9.71840     17.95917        -0.004793      0.000493     -0.028728
      6.22931     10.84127     18.16665        -0.009090     -0.009077     -0.000496
     17.98168     16.80425      9.63058         0.004800      0.015718      0.008539
     11.00643     11.74365      9.64418         0.004338     -0.001866     -0.015782
      1.16340      0.13350      9.68384        -0.012069     -0.007497     -0.013395
      7.76704      9.25394      9.67559         0.007878      0.009322     -0.023962
      7.98393      5.11246      9.71500         0.020495     -0.001632     -0.017908
     14.70537     10.09703      9.72358        -0.013047      0.000830     -0.008429
     15.08400      5.90538      9.74529         0.005382     -0.017479      0.004542
      4.01664     10.95495      9.74958         0.028407      0.026295     -0.009467
     21.84306     15.12074      9.75533         0.015687      0.005723     -0.018321
     10.92036     15.86035      9.75689        -0.002687     -0.011721     -0.014751
     19.00963      4.29623      9.77226        -0.014133     -0.013104     -0.014020
     11.78557      3.54406      9.79899        -0.001799      0.007177     -0.023357
     12.49645      9.88370     16.05263         0.009918      0.016032      0.025594
      5.52649      4.83719     16.06406        -0.013677      0.008370      0.016671
     19.70263     10.54343     16.08934        -0.010903     -0.009531      0.029465
      2.28354      2.35232     16.10958        -0.003398      0.006916      0.000982
      8.35886     15.51241     16.13954         0.035881      0.015906     -0.007344
      9.22765      3.18610     16.16361        -0.021947     -0.036978     -0.025878
     15.46965     16.31026     16.16967        -0.011302      0.001021      0.007712
     16.69578      4.03758     16.19441         0.012248      0.010475      0.014768
     16.36089      8.20599     16.16723        -0.002631      0.025362      0.021272
      5.43184      8.94615     16.18685        -0.011751     -0.000379      0.025439
     19.39556     14.70190     16.19789        -0.003066     -0.025782     -0.010917
     12.17800     13.94882     16.20485        -0.009720     -0.014267      0.011989
      4.04695      6.77011      9.68912         0.006553     -0.007297      0.001867
      4.31419      2.93136      9.79934        -0.003665     -0.003159     -0.005178
     22.58395     17.18821     16.10089         0.012218      0.012497     -0.005868
      4.70013     13.32302     16.20199         0.000733      0.000545     -0.008618
     14.35918     16.43604      9.63370        -0.026253     -0.001626     -0.015054
      6.76421      1.59233      9.80894         0.001104      0.013672     -0.017662
      8.87516      9.53401     16.06702         0.011988     -0.005417      0.021309
      7.16091     12.00650     16.22797        -0.011261     -0.016667      0.017595
 -----------------------------------------------------------------------------------
    total drift:                               -0.040363     -0.012730     -0.038719
```

The slab's point 2, which is its lowest:

```
       N       E                     dE             d eps       ncg     rms          rms(c)
DAV:   1    -0.210442571240E+04   -0.21044E+04   -0.32197E-04  1860   0.758E-02    0.486E-02
DAV:   2    -0.210442571830E+04   -0.59009E-05   -0.14374E-04  1335   0.285E-02    0.336E-02
DAV:   3    -0.210442572107E+04   -0.27655E-05   -0.25834E-05   855   0.208E-02    0.227E-02
DAV:   4    -0.210442573246E+04   -0.11388E-04   -0.44810E-05   915   0.218E-02    0.996E-03
DAV:   5    -0.210442573932E+04   -0.68586E-05   -0.25330E-05   825   0.244E-02
   1 F= -.21044257E+04 E0= -.21044257E+04  d E =-.671578E-68

  FREE ENERGIE OF THE ION-ELECTRON SYSTEM (eV)
  ---------------------------------------------------
  free  energy   TOTEN  =     -2104.42573932 eV

  energy  without entropy=    -2104.42573932  energy(sigma->0) =    -2104.42573932

 dipolmoment           0.000000      0.000000     -0.039332 electrons x Angstroem

 POSITION                                       TOTAL-FORCE (eV/Angst)
 -----------------------------------------------------------------------------------
     18.07266     12.61076      9.63728         0.001827      0.003156      0.000871
     18.66669      8.51486     10.10567         0.003862     -0.000893      0.001829
     12.60239      5.69001     16.08811         0.001649      0.000067     -0.000297
     13.19731      1.61274     16.54203        -0.000757     -0.001262      0.007374
     12.86890     16.04970      7.75062        -0.009956     -0.006722     -0.007219
      7.24948      3.03818      7.89741        -0.009691     -0.006365     -0.016087
     16.91473     14.99127      7.98153         0.004956     -0.007514     -0.017966
      9.94915      9.68651      8.03325         0.017853      0.005271     -0.021517
     13.26031     11.80907      8.03468         0.018477      0.016835     -0.012154
      5.92036     15.46827      8.08362         0.012825      0.012122     -0.001733
      3.03776      4.59034      8.06213        -0.004623      0.000989     -0.009684
     16.87745     10.16217      8.06978        -0.013634     -0.010364     -0.006040
      6.81236      7.10180      8.08420        -0.008313     -0.002223      0.001559
     10.95251      1.49927      8.09386        -0.007179     -0.002748      0.012967
     21.00813     12.96325      8.12023        -0.002275     -0.000438     -0.004119
     14.05215      3.86508      8.17527        -0.005781      0.010321     -0.008323
      6.32610     11.07298      8.14187        -0.007010      0.002395     -0.000499
      9.80154     13.80125      8.17928         0.000218     -0.006407      0.006643
     18.13665      2.13397      8.17451        -0.020429      0.002479     -0.007232
      3.06667      8.86669      8.21807         0.012335      0.003529     -0.015836
     20.41584     16.93767      8.19772         0.012350     -0.009455      0.002356
     13.82661      7.80778      8.20722        -0.009768     -0.015867     -0.010888
     10.34864      5.35114      8.21208         0.001197      0.008861     -0.001686
     17.48512      6.08786      8.22013         0.007839     -0.001475     -0.005457
      3.55982      0.42897      8.20670         0.014817      0.009430      0.013812
      5.63554      4.93890     11.18325         0.017656     -0.015035     -0.019067
     12.29915      9.86478     11.19693         0.033336     -0.021955      0.031513
      8.48733     15.67093     11.23251         0.052943     -0.019702      0.025389
      5.01900     13.16597     11.23485        -0.003633      0.025743      0.019822
      8.92287      7.26108     11.25225        -0.013592      0.010841      0.002503
      8.74567     11.33375     11.26012        -0.032157     -0.022102      0.017379
     11.99361     13.82177     11.28388        -0.004429      0.022279     -0.036745
     16.63925      4.12678     11.28557         0.014675     -0.017596      0.012760
      5.43773      9.06383     11.28949         0.007346      0.011097     -0.013625
     13.07275      1.58992     11.29164         0.001199      0.026141      0.006096
     19.48964     15.02939     11.30460         0.007600      0.006576     -0.033280
      9.41324      3.32684     11.30674        -0.015609     -0.003073      0.005894
     22.96685     17.13034     11.34001        -0.043339     -0.001407      0.044017
      2.04920      2.25250     11.36404         0.004152      0.021179      0.005203
     15.79930      8.04455     11.41599        -0.003152      0.024631      0.003942
     12.87685      5.53048     11.42310        -0.016564     -0.022570      0.024075
     15.59503     11.98282     11.42398        -0.008379     -0.032221     -0.026031
     20.08818     10.90688     11.49271         0.008541      0.020678     -0.010150
     20.12870      6.10995     11.49609        -0.031250     -0.008495      0.006643
     15.87551     16.61960     11.52988        -0.075150     -0.012679     -0.118977
      5.84140      0.42843     11.73720        -0.022639     -0.034597     -0.008024
      7.38841      9.14150     14.19924        -0.000132      0.012395      0.035660
      7.62213     13.45283     14.31289         0.018127     -0.000275      0.031073
     11.41621      8.04794     14.42407         0.015853      0.017935      0.019022
      4.45893      2.79938     14.43829         0.004341      0.007295     -0.018603
      7.80157      4.92740     14.47084        -0.009016     -0.027735      0.049250
     18.59204      8.56365     14.48398         0.031477      0.018398     -0.043414
     21.58955     15.00177     14.49058         0.001887      0.013637     -0.008919
     11.41086      3.24336     14.51009        -0.014393     -0.007275      0.020751
      1.32055      0.19328     14.51704        -0.002381      0.005997      0.012417
     11.31443     11.89518     14.52650        -0.009687     -0.003975      0.011136
     15.50992      6.04552     14.56232        -0.000181     -0.049754      0.018523
     14.41515     14.29541     14.56706         0.041481      0.007522     -0.024923
     19.00069      4.16309     14.57269        -0.035575     -0.002054     -0.014902
      4.33182      6.89916     14.58707         0.013876      0.008566     -0.001905
     18.49026     12.55306     14.60126         0.012021      0.003541      0.007395
     15.74075      1.95869     14.61449         0.039896      0.029716      0.044205
     14.92783     10.01893     14.62885        -0.037130      0.034416     -0.031462
      8.33728      0.90956     14.63613         0.018263     -0.025902      0.008891
     10.72917     15.75957     14.63950        -0.017963      0.014057     -0.036692
     17.87986     16.50595     14.64881         0.011472     -0.005908      0.000399
      3.96664     10.86312     14.65342         0.022178     -0.004289      0.000331
      6.02193     15.34707     17.59357        -0.008474     -0.023536      0.000649
      6.80999      2.94565     17.61997        -0.005018     -0.001732      0.007191
      3.01047      8.76638     17.65247         0.010568      0.014536      0.000048
     17.71829      6.27320     17.62837        -0.011458     -0.008531      0.006169
      3.43317      0.36184     17.67761        -0.004138     -0.001644      0.008046
      3.25599      4.43659     17.67054         0.004567      0.003841      0.021975
      6.50004      6.90646     17.71489        -0.003966      0.002127     -0.006026
     17.03070     14.54212     17.71151        -0.019099      0.009201     -0.002160
     18.15079      2.19117     17.75258        -0.002636      0.001489      0.009163
     13.44150     12.00617     17.71400        -0.006472      0.005275     -0.007124
     14.02413      8.13449     17.73194         0.004717      0.000062      0.011957
      9.82116     13.78900     17.76981         0.001409     -0.011298     -0.008724
     17.47669     10.23112     17.74124         0.013603     -0.003536      0.004779
     20.58825     12.65479     17.78771        -0.001665      0.010267      0.012511
     10.31289      1.12182     17.85552        -0.002553      0.014234     -0.007286
     13.25606     15.94490     17.82521        -0.015888     -0.020617      0.002506
     10.12128      5.03438     17.86324        -0.014327     -0.004231      0.017729
     14.63200      4.00332     17.94201         0.009878     -0.007912      0.022418
     20.51543     16.51566     17.91177        -0.011305     -0.009119      0.011622
     10.39426      9.71643     17.95447        -0.008682     -0.002508      0.000954
      6.22866     10.83927     18.16468        -0.019313     -0.013750      0.014782
     17.98242     16.80791      9.63459        -0.002757      0.000127      0.004046
     11.00618     11.74053      9.64607         0.000004      0.002412      0.006960
      1.16197      0.12975      9.68464         0.000162      0.002572      0.004245
      7.76736      9.25399      9.67703        -0.003657     -0.001031     -0.005460
      7.98593      5.11193      9.71501         0.000170      0.005266     -0.004127
     14.70550     10.09707      9.72536         0.001592     -0.000295     -0.005264
     15.08631      5.90406      9.75020         0.003559      0.004173      0.002814
      4.01945     10.95917      9.75239         0.003494      0.004075     -0.002242
     21.84123     15.12185      9.75426         0.002873     -0.001680     -0.002899
     10.91750     15.85748      9.75405         0.001005     -0.001932      0.000007
     19.01000      4.29751      9.77195         0.007998      0.001708     -0.006459
     11.78597      3.54540      9.79929         0.002574     -0.004275     -0.006140
     12.49963      9.88517     16.05238        -0.002745      0.001116      0.006784
      5.52484      4.83682     16.06253         0.001923      0.002380      0.011496
     19.70025     10.54067     16.08965        -0.000884      0.004298      0.006235
      2.28179      2.35437     16.10631        -0.002590     -0.005010     -0.002526
      8.36326     15.51738     16.13719         0.005506      0.005473     -0.003088
      9.22532      3.17801     16.15838         0.002751      0.001627     -0.000781
     15.47270     16.30844     16.16853         0.002054      0.004864      0.006369
     16.69841      4.04082     16.18929         0.001898      0.000941      0.003941
     16.36082      8.20895     16.16585        -0.002544      0.000275     -0.000852
      5.42752      8.94507     16.18844         0.003253      0.000183      0.001789
     19.39811     14.69799     16.19390         0.009172      0.004071     -0.000975
     12.17753     13.94933     16.20596         0.002705     -0.003325     -0.000206
      4.05375      6.77111      9.69134        -0.001030      0.006920     -0.011718
      4.30532      2.92741      9.79910         0.032573      0.012862     -0.017073
     22.59747     17.20148     16.09502        -0.018289     -0.010286     -0.020246
      4.70202     13.32407     16.19556         0.007043      0.008650      0.012505
     14.35219     16.43630      9.63585         0.016339      0.010474      0.018296
      6.75816      1.59846      9.80838         0.012210     -0.008364      0.013580
      8.87566      9.52799     16.06805         0.002598     -0.010986     -0.024364
      7.15787     12.00513     16.22776         0.008539      0.002339     -0.024070
 -----------------------------------------------------------------------------------
    total drift:                               -0.101633     -0.085428     -0.069238
```

The whole job in r²SCAN+rVV10, with the crystal's run, took 76 minutes on a machine with 60 CPU cores. For each point the relaxation's driver returned the following. Its force is the largest on a free atom, after the crystal's are taken off.

| Point | Energy (eV) | Work added back (eV) | Largest force (eV/Å) | Surface energy (J/m²) | Expected further fall (J/m²) | Electronic cycles |
| --- | --- | --- | --- | --- | --- | --- |
| 1 | −2104.4223 | 0.0008 | 0.049 | 0.0842 | 0.0001 | 11 |
| 2 | −2104.4257 | −0.0011 | 0.036 | 0.0840 | 0.0001 | 5 |

At the lowest point, γ = (E_slab + W − N e_crystal)/2A = (−2104.4257 + (−0.0011) − 120 × (−17.56437))/(2 × 314.39) = 0.00525 eV/Å², or 0.084 J/m². PET-MAD gave 0.093. The largest force on a held atom is 0.14 eV/Å. The relaxation ends here, since the forces on free atoms are under 0.04 eV/Å.

To test the thickness, the same cut is relaxed in PET-MAD with more repeats and a deeper skin of free atoms, in the cut's own symmetry. It returned:

| Atoms | Thickness (Å) | Energy (eV) | Crystal's energy per atom (eV) | γ (J/m²) |
| --- | --- | --- | --- | --- |
| 120 | 10.38 | −539.6567 | −4.527584 | 0.0931 |
| 180 | 16.80 | −811.3534 | −4.527584 | 0.0920 |

Once relaxed it has Br outermost. The atom that moved most is Br 79, by 0.08 Å. The atoms are numbered in the order of VASP's output. In the table x and y lie in the face and z is the height above the slab's middle, all in Å. The move is from the atom's place in the crystal, and a positive outward move is away from the middle. Neighbours are counted out to the bonds' cutoffs.

| Atom | x | y | z | Move | Outward | Neighbours in the crystal, as cut and relaxed |
| --- | --- | --- | --- | --- | --- | --- |
| K 1 | 18.073 | 12.611 | −3.331 | 0.016 | +0.013 | 6, 6, 6 |
| K 2 | 18.667 | 8.515 | −2.863 | 0.014 | +0.009 | 6, 6, 6 |
| K 3 | 12.602 | 5.690 | 3.120 | 0.019 | +0.018 | 6, 6, 6 |
| K 4 | 13.197 | 1.613 | 3.574 | 0.015 | +0.008 | 6, 6, 6 |
| Br 5 | 12.869 | 16.050 | −5.218 | 0.029 | +0.029 | 2, 2, 2 |
| Br 6 | 7.249 | 3.038 | −5.071 | 0.014 | −0.004 | 2, 2, 2 |
| Br 7 | 16.915 | 14.991 | −4.987 | 0.045 | +0.023 | 2, 2, 2 |
| Br 8 | 9.949 | 9.687 | −4.935 | 0.029 | −0.014 | 2, 2, 2 |
| Br 9 | 13.260 | 11.809 | −4.934 | 0.039 | +0.017 | 2, 2, 2 |
| Br 10 | 5.920 | 15.468 | −4.885 | 0.020 | −0.019 | 2, 2, 2 |
| Br 11 | 3.038 | 4.590 | −4.906 | 0.017 | +0.009 | 3, 3, 3 |
| Br 12 | 16.877 | 10.162 | −4.898 | 0.026 | +0.021 | 3, 3, 3 |
| Br 13 | 6.812 | 7.102 | −4.884 | 0.019 | +0.014 | 3, 3, 3 |
| Br 14 | 10.953 | 1.499 | −4.874 | 0.026 | +0.013 | 2, 2, 2 |
| Br 15 | 21.008 | 12.963 | −4.848 | 0.031 | +0.023 | 3, 3, 3 |
| Br 16 | 14.052 | 3.865 | −4.793 | 0.042 | −0.027 | 2, 2, 2 |
| Br 17 | 6.326 | 11.073 | −4.826 | 0.012 | +0.012 | 2, 2, 2 |
| Br 18 | 9.802 | 13.801 | −4.789 | 0.017 | −0.011 | 2, 2, 2 |
| Br 19 | 18.137 | 2.134 | −4.794 | 0.033 | +0.008 | 2, 2, 2 |
| Br 20 | 3.067 | 8.867 | −4.750 | 0.023 | −0.023 | 3, 3, 3 |
| Br 21 | 20.416 | 16.938 | −4.770 | 0.017 | +0.012 | 2, 2, 2 |
| Br 22 | 13.827 | 7.808 | −4.761 | 0.018 | +0.010 | 2, 2, 2 |
| Br 23 | 10.349 | 5.351 | −4.756 | 0.009 | +0.008 | 2, 2, 2 |
| Br 24 | 17.485 | 6.088 | −4.748 | 0.020 | +0.009 | 3, 3, 3 |
| Br 25 | 3.560 | 0.429 | −4.762 | 0.047 | +0.027 | 3, 3, 3 |
| Br 26 | 5.636 | 4.939 | −1.785 | held |  | 3, 3, 3 |
| Br 27 | 12.299 | 9.865 | −1.771 | held |  | 2, 2, 2 |
| Br 28 | 8.487 | 15.671 | −1.736 | held |  | 2, 2, 2 |
| Br 29 | 5.019 | 13.166 | −1.733 | held |  | 2, 2, 2 |
| Br 30 | 8.923 | 7.261 | −1.716 | held |  | 2, 2, 2 |
| Br 31 | 8.746 | 11.334 | −1.708 | held |  | 2, 2, 2 |
| Br 32 | 11.994 | 13.822 | −1.684 | held |  | 2, 2, 2 |
| Br 33 | 16.639 | 4.127 | −1.683 | held |  | 2, 2, 2 |
| Br 34 | 5.438 | 9.064 | −1.679 | held |  | 3, 3, 3 |
| Br 35 | 13.073 | 1.590 | −1.677 | held |  | 2, 2, 2 |
| Br 36 | 19.490 | 15.029 | −1.664 | held |  | 3, 3, 3 |
| Br 37 | 9.413 | 3.327 | −1.661 | held |  | 2, 2, 2 |
| Br 38 | 22.967 | 17.130 | −1.628 | held |  | 2, 2, 2 |
| Br 39 | 2.049 | 2.252 | −1.604 | held |  | 3, 3, 3 |
| Br 40 | 15.799 | 8.045 | −1.552 | held |  | 3, 3, 3 |
| Br 41 | 12.877 | 5.530 | −1.545 | held |  | 2, 2, 2 |
| Br 42 | 15.595 | 11.983 | −1.544 | held |  | 2, 2, 2 |
| Br 43 | 20.088 | 10.907 | −1.476 | held |  | 3, 3, 3 |
| Br 44 | 20.129 | 6.110 | −1.472 | held |  | 3, 3, 3 |
| Br 45 | 15.876 | 16.620 | −1.438 | held |  | 2, 2, 2 |
| Br 46 | 5.841 | 0.428 | −1.231 | held |  | 2, 2, 2 |
| Br 47 | 7.388 | 9.142 | 1.231 | held |  | 2, 2, 2 |
| Br 48 | 7.622 | 13.453 | 1.345 | held |  | 2, 2, 2 |
| Br 49 | 11.416 | 8.048 | 1.456 | held |  | 2, 2, 2 |
| Br 50 | 4.459 | 2.799 | 1.470 | held |  | 2, 2, 2 |
| Br 51 | 7.802 | 4.927 | 1.503 | held |  | 2, 2, 2 |
| Br 52 | 18.592 | 8.564 | 1.516 | held |  | 2, 2, 2 |
| Br 53 | 21.590 | 15.002 | 1.522 | held |  | 3, 3, 3 |
| Br 54 | 11.411 | 3.243 | 1.542 | held |  | 3, 3, 3 |
| Br 55 | 1.321 | 0.193 | 1.549 | held |  | 3, 3, 3 |
| Br 56 | 11.314 | 11.895 | 1.558 | held |  | 2, 2, 2 |
| Br 57 | 15.510 | 6.046 | 1.594 | held |  | 3, 3, 3 |
| Br 58 | 14.415 | 14.295 | 1.599 | held |  | 2, 2, 2 |
| Br 59 | 19.001 | 4.163 | 1.604 | held |  | 2, 2, 2 |
| Br 60 | 4.332 | 6.899 | 1.619 | held |  | 2, 2, 2 |
| Br 61 | 18.490 | 12.553 | 1.633 | held |  | 2, 2, 2 |
| Br 62 | 15.741 | 1.959 | 1.646 | held |  | 3, 3, 3 |
| Br 63 | 14.928 | 10.019 | 1.661 | held |  | 2, 2, 2 |
| Br 64 | 8.337 | 0.910 | 1.668 | held |  | 2, 2, 2 |
| Br 65 | 10.729 | 15.760 | 1.671 | held |  | 2, 2, 2 |
| Br 66 | 17.880 | 16.506 | 1.681 | held |  | 3, 3, 3 |
| Br 67 | 3.967 | 10.863 | 1.685 | held |  | 3, 3, 3 |
| Br 68 | 6.022 | 15.347 | 4.625 | 0.010 | −0.009 | 3, 3, 3 |
| Br 69 | 6.810 | 2.946 | 4.652 | 0.014 | +0.004 | 2, 2, 2 |
| Br 70 | 3.010 | 8.766 | 4.684 | 0.006 | +0.001 | 2, 2, 2 |
| Br 71 | 17.718 | 6.273 | 4.660 | 0.038 | −0.026 | 2, 2, 2 |
| Br 72 | 3.433 | 0.362 | 4.709 | 0.016 | +0.006 | 2, 2, 2 |
| Br 73 | 3.256 | 4.437 | 4.702 | 0.019 | −0.009 | 2, 2, 2 |
| Br 74 | 6.500 | 6.906 | 4.747 | 0.019 | +0.012 | 2, 2, 2 |
| Br 75 | 17.031 | 14.542 | 4.743 | 0.015 | +0.007 | 2, 2, 2 |
| Br 76 | 18.151 | 2.191 | 4.784 | 0.068 | +0.044 | 3, 3, 3 |
| Br 77 | 13.441 | 12.006 | 4.746 | 0.018 | +0.003 | 2, 2, 2 |
| Br 78 | 14.024 | 8.134 | 4.764 | 0.022 | +0.008 | 3, 3, 3 |
| Br 79 | 9.821 | 13.789 | 4.802 | 0.076 | +0.044 | 2, 2, 2 |
| Br 80 | 17.477 | 10.231 | 4.773 | 0.024 | −0.018 | 2, 2, 2 |
| Br 81 | 20.588 | 12.655 | 4.819 | 0.005 | +0.004 | 3, 3, 3 |
| Br 82 | 10.313 | 1.122 | 4.887 | 0.025 | +0.020 | 3, 3, 3 |
| Br 83 | 13.256 | 15.945 | 4.857 | 0.020 | −0.017 | 2, 2, 2 |
| Br 84 | 10.121 | 5.034 | 4.895 | 0.044 | +0.020 | 2, 2, 2 |
| Br 85 | 14.632 | 4.003 | 4.974 | 0.038 | +0.030 | 3, 3, 3 |
| Br 86 | 20.515 | 16.516 | 4.944 | 0.006 | −0.004 | 3, 3, 3 |
| Br 87 | 10.394 | 9.716 | 4.986 | 0.009 | +0.005 | 2, 2, 2 |
| Br 88 | 6.229 | 10.839 | 5.196 | 0.011 | +0.008 | 2, 2, 2 |
| Y 89 | 17.982 | 16.808 | −3.334 | 0.012 | −0.003 | 6, 6, 6 |
| Y 90 | 11.006 | 11.741 | −3.322 | 0.010 | −0.002 | 6, 6, 6 |
| Y 91 | 1.162 | 0.130 | −3.284 | 0.016 | −0.014 | 6, 6, 6 |
| Y 92 | 7.767 | 9.254 | −3.291 | 0.007 | +0.007 | 6, 6, 6 |
| Y 93 | 7.986 | 5.112 | −3.253 | 0.011 | +0.004 | 6, 6, 6 |
| Y 94 | 14.706 | 10.097 | −3.243 | 0.011 | +0.010 | 6, 6, 6 |
| Y 95 | 15.086 | 5.904 | −3.218 | 0.005 | −0.003 | 6, 6, 6 |
| Y 96 | 4.019 | 10.959 | −3.216 | 0.007 | −0.001 | 6, 6, 6 |
| Y 97 | 21.841 | 15.122 | −3.214 | 0.004 | +0.004 | 6, 6, 6 |
| Y 98 | 10.918 | 15.857 | −3.214 | 0.015 | +0.013 | 6, 6, 6 |
| Y 99 | 19.010 | 4.298 | −3.196 | 0.006 | +0.003 | 6, 6, 6 |
| Y 100 | 11.786 | 3.545 | −3.169 | 0.009 | −0.001 | 6, 6, 6 |
| Y 101 | 12.500 | 9.885 | 3.084 | 0.002 | +0.001 | 6, 6, 6 |
| Y 102 | 5.525 | 4.837 | 3.094 | 0.004 | 0.000 | 6, 6, 6 |
| Y 103 | 19.700 | 10.541 | 3.121 | 0.002 | 0.000 | 6, 6, 6 |
| Y 104 | 2.282 | 2.354 | 3.138 | 0.012 | +0.003 | 6, 6, 6 |
| Y 105 | 8.363 | 15.517 | 3.169 | 0.008 | −0.001 | 6, 6, 6 |
| Y 106 | 9.225 | 3.178 | 3.190 | 0.010 | +0.003 | 6, 6, 6 |
| Y 107 | 15.473 | 16.308 | 3.200 | 0.007 | +0.002 | 6, 6, 6 |
| Y 108 | 16.698 | 4.041 | 3.221 | 0.019 | +0.018 | 6, 6, 6 |
| Y 109 | 16.361 | 8.209 | 3.198 | 0.012 | −0.011 | 6, 6, 6 |
| Y 110 | 5.428 | 8.945 | 3.220 | 0.007 | +0.002 | 6, 6, 6 |
| Y 111 | 19.398 | 14.698 | 3.226 | 0.003 | 0.000 | 6, 6, 6 |
| Y 112 | 12.178 | 13.949 | 3.238 | 0.013 | −0.011 | 6, 6, 6 |
| Ag 113 | 4.054 | 6.771 | −3.277 | 0.015 | −0.011 | 6, 6, 6 |
| Ag 114 | 4.305 | 2.927 | −3.169 | 0.015 | −0.004 | 4, 4, 4 |
| Ag 115 | 22.597 | 17.201 | 3.127 | 0.017 | −0.004 | 6, 6, 6 |
| Ag 116 | 4.702 | 13.324 | 3.227 | 0.019 | −0.019 | 4, 4, 4 |
| Au 117 | 14.352 | 16.436 | −3.332 | 0.014 | +0.013 | 2, 2, 2 |
| Au 118 | 6.758 | 1.598 | −3.160 | 0.014 | +0.001 | 2, 2, 2 |
| Au 119 | 8.876 | 9.528 | 3.100 | 0.004 | −0.001 | 2, 2, 2 |
| Au 120 | 7.158 | 12.005 | 3.260 | 0.003 | −0.001 | 2, 2, 2 |

These are the cut slab's bonds that have an atom within 2 Å of the outermost ones, with the same pairs of atoms after relaxing.

| Bond | Count | Mean and range as cut (Å) | Relaxed (Å) |
| --- | --- | --- | --- |
| Ag–Br | 15 | 2.902 (2.72 to 3.19) | 2.910 (2.71 to 3.21) |
| Au–Br | 6 | 2.434 (2.42 to 2.45) | 2.438 (2.43 to 2.45) |
| Y–Br | 111 | 2.805 (2.68 to 2.88) | 2.805 (2.67 to 2.88) |
| K–Br | 18 | 3.190 (3.10 to 3.30) | 3.200 (3.12 to 3.32) |

Over the orderings F2-1 and F2-2, which stand for 100% of the weight at 300 K, the lowest face in DFT averages 0.08 J/m², with a spread of 0.00. The weighted mean is (0.684 × 0.085 + 0.316 × 0.084)/1.000 = 0.085 J/m².

### Result

Of the 3 faces calculated in r²SCAN+rVV10, the lowest is (1 −1 1) at 0.08 ± 0.01 J/m², with Br outermost. Its cut breaks no bond of the crystal's first shells. Making two such faces takes 2γ = 0.17 J/m², or 11 meV/Å². Next come (010) at 0.24 ± 0.01 and (001) at 0.29 ± 0.01 J/m². PET-MAD gives 0.09, 0.24 and 0.29 for these. The error bars cover further relaxation and the mesh, and on (1 −1 1) and (010) alone the thickness. They don't cover the functional's own error. In PET-MAD the 12 faces run from 0.09 to 0.96 J/m².

By PET-MAD's energies the equilibrium crystal has the most area on (1 −1 1) (55% of its area), (001) (13%) and (010) (12%), with a mean of 0.18 J/m².

### Limits

The faces are clean, in vacuum and at 0 K, and have the crystal's own composition. A rearrangement that one shake missed, a reconstruction in a larger cell, another termination or adsorbed molecules could lower them. (010) has one DFT point, at PET-MAD's geometry. The two sides of (1 −1 1) differ, so its energy is their mean. The two sides of (010) differ, so its energy is their mean. The two sides of (001) differ, so its energy is their mean. The shape lacks (−3 1 2), which gave no usable slab and might take a share of it. In PET-MAD an atom moves over 2 Å on (0 1 −1), (100), (101), (1 1 −1), (1 0 −1), (110), (111) and (011), which may be a reaction. DFT didn't check that, and the ranking depends on it. Spin–orbit coupling is left out, though it is strong in Au.

## Band edges against the vacuum of KY₆AgAuBr₂₁, polymorph F2

### Set-up

The slabs are cut from F2-1, the ordering of polymorph F2 that stands for the most weight at 300 K, 68%. The slabs are those of the surface energies, with the same indices.

A crystal's levels have no zero of their own, so a slab ties them to the vacuum. A thin slab's own levels are moved by its faces and by confinement, so the crystal's edges are carried into it instead, by the potential at the cores of the atoms in its middle. The ionisation energy runs from the valence top to the vacuum, and the electron affinity from the conduction bottom. Both depend on the face, through its dipole.

### The crystal

In r²SCAN+rVV10 on a 2×2×2 mesh, VASP printed the potential at each atom's core, and the levels at the k-points of the two edges:

```
 average (electrostatic) potential at core
       1 -84.8236       2 -84.9496       3 -68.6847       4 -68.6798       5 -69.5524
       6 -68.4944       7 -69.2672       8 -69.3640       9 -69.7160      10 -69.1551
      11 -69.5656      12 -69.2157      13 -69.1977      14 -69.4894      15 -69.2575
      16 -69.2194      17 -68.6642      18 -69.0632      19 -68.8310      20 -68.7723
      21 -69.0443      22 -69.3328      23 -69.3336      24 -69.2905      25 -69.2678
      26 -69.1100      27 -69.2145      28 -69.5178      29 -69.4108      30 -69.4258
      31 -69.7504      32 -69.7826      33 -69.1494      34 -69.9097      35 -69.1264
      36 -69.5216      37 -69.3533      38 -69.0391      39 -69.2965      40 -69.1798
      41 -69.0062      42 -69.1903      43 -69.3360      44 -69.3369      45 -44.3299
      46 -44.4679      47 -44.4279      48 -44.3549      49 -44.5553      50 -44.2181
      51 -44.5517      52 -44.4283      53 -44.0427      54 -44.2078      55 -44.3630
      56 -44.5685      57 -96.8550      58 -97.5725      59 -98.3706      60 -98.0363

 k-point     1 :       0.0000    0.0000    0.0000
  band No.  band energies     occupation 
    258      -0.2266      2.00000
    259      -0.0532      2.00000
    260       0.0232      2.00000
    261       3.1879      0.00000
    262       3.3250      0.00000
    263       3.3784      0.00000

 k-point     7 :       0.0000    0.5000    0.5000
  band No.  band energies     occupation 
    258      -0.2297      2.00000
    259      -0.0576      2.00000
    260       0.0205      2.00000
    261       3.1429      0.00000
    262       3.3407      0.00000
    263       3.3623      0.00000
```

The highest filled level is 0.023 eV and the lowest empty one 3.143, on the crystal's own zero. The band structure of this state, which has more k-points and is given with its DFT results, found its top 0.000 eV above the mesh's, so at 0.023 eV, and a gap of 3.123.

### The (1 −1 1) face

The slab has 120 atoms in 2 repeats of the crystal, and as cut is 10.3 Å thick. No thicker one was run in DFT.

This is VASP's electrostatic energy of an electron, averaged over planes, on the slab's own zero. Each pair is a height above the slab's middle in Å and the energy in eV.

```
−12.45 3.325; −11.95 3.325; −11.45 3.325; −10.95 3.325; −10.45 3.325; −9.95 3.326; −9.45 3.326; −8.95 3.326; −8.45 3.326; −7.95 3.325; −7.45 3.320; −6.95 3.290; −6.45 3.129; −5.95 2.289; −5.45 −1.721; −4.95 −6.747; −4.45 −6.963; −3.95 −4.144; −3.45 −4.840; −2.95 −5.179; −2.45 −4.367; −1.95 −6.916; −1.45 −6.929; −0.95 −2.193; −0.45 2.168; 0.05 2.873; 0.55 1.905; 1.05 −3.052; 1.55 −7.152; 2.05 −6.618; 2.55 −4.009; 3.05 −5.039; 3.55 −5.007; 4.05 −4.566; 4.55 −7.205; 5.05 −6.459; 5.55 −0.963; 6.05 2.483; 6.55 3.152; 7.05 3.280; 7.55 3.304; 8.05 3.309; 8.55 3.309; 9.05 3.309; 9.55 3.309; 10.05 3.309; 10.55 3.308; 11.05 3.308; 11.55 3.308; 12.05 3.308; 12.55 3.308
```

The vacuum level, read 1.5 Å from the cell's edge, is 3.325 eV below the slab and 3.308 above it. It changes by 0.000 eV over the next 0.7 Å inward.

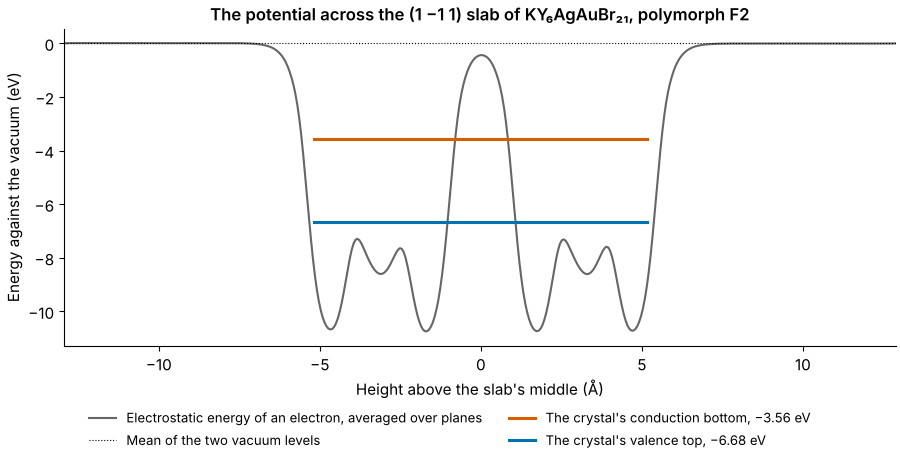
The potential across the (1 −1 1) slab in r²SCAN+rVV10, with the crystal's band edges placed on it.

VASP printed the potential at each atom's core, and the levels at the k-points of the slab's highest filled one and its lowest empty one:

```
 average (electrostatic) potential at core
       1 -88.3600       2 -88.2251       3 -88.3639       4 -88.2371       5 -73.1215
       6 -73.1476       7 -72.4473       8 -72.9234       9 -72.6990      10 -72.0439
      11 -72.6615      12 -72.6407      13 -72.5469      14 -72.5274      15 -72.5907
      16 -72.6369      17 -72.6414      18 -72.9042      19 -72.3394      20 -72.0069
      21 -72.0344      22 -72.5524      23 -72.4906      24 -72.8310      25 -72.5980
      26 -72.8971      27 -72.5114      28 -72.6639      29 -72.5418      30 -72.4054
      31 -72.7084      32 -72.6605      33 -72.7135      34 -72.5312      35 -72.1727
      36 -72.4287      37 -72.7504      38 -72.7045      39 -73.0948      40 -72.2381
      41 -72.5932      42 -72.8013      43 -72.7221      44 -71.8593      45 -72.9276
      46 -73.2994      47 -73.1683      48 -73.1659      49 -72.4726      50 -72.9620
      51 -72.7585      52 -72.0406      53 -72.7154      54 -72.6460      55 -72.5538
      56 -72.5752      57 -72.6076      58 -72.6686      59 -72.6693      60 -72.8909
      61 -72.4163      62 -72.0748      63 -72.0962      64 -72.6320      65 -72.4836
      66 -72.9007      67 -72.5758      68 -72.8416      69 -72.4671      70 -72.6226
      71 -72.5269      72 -72.4269      73 -72.6985      74 -72.6672      75 -72.7032
      76 -72.5508      77 -72.1606      78 -72.4489      79 -72.7826      80 -72.6683
      81 -73.0633      82 -72.1689      83 -72.6420      84 -72.6728      85 -72.7362
      86 -71.8532      87 -72.9264      88 -73.3089      89 -47.6275      90 -47.8908
      91 -47.7151      92 -47.5898      93 -47.9535      94 -47.9757      95 -47.7789
      96 -47.7277      97 -47.8021      98 -47.4157      99 -47.8788     100 -47.7414
     101 -47.5774     102 -47.8914     103 -47.7518     104 -47.6493     105 -47.9328
     106 -47.9527     107 -47.8476     108 -47.7496     109 -47.7462     110 -47.4588
     111 -47.8930     112 -47.7548     113-100.2353     114-100.9863     115-100.2432
     116-100.9749     117-101.4097     118-101.7789     119-101.4340     120-101.7827

 k-point     1 :       0.0000    0.0000    0.0000
  band No.  band energies     occupation 
    518      -3.4300      2.00000
    519      -3.3784      2.00000
    520      -3.3526      2.00000
    521      -0.2098      0.00000
    522      -0.1975      0.00000
    523      -0.0432      0.00000
```

The potential at each atom's core, in eV, is compared with that at the same site of the crystal. The atoms marked as inner give the shift between the two zeros, and the others show how far the face's influence reaches.

| Atom | Height (Å) | In the slab | In the crystal | Shift | Inner |
| --- | --- | --- | --- | --- | --- |
| Br 5 | −5.19 | −73.121 | −69.783 | −3.339 |  |
| Br 6 | −4.96 | −73.148 | −69.750 | −3.397 |  |
| Br 7 | −4.95 | −72.447 | −69.063 | −3.384 |  |
| Br 8 | −4.91 | −72.923 | −69.566 | −3.358 |  |
| Br 10 | −4.87 | −72.044 | −68.664 | −3.380 |  |
| Br 12 | −4.86 | −72.641 | −69.296 | −3.344 |  |
| Br 9 | −4.84 | −72.699 | −69.411 | −3.288 |  |
| Br 11 | −4.83 | −72.662 | −69.336 | −3.326 |  |
| Br 13 | −4.83 | −72.547 | −69.180 | −3.367 |  |
| Br 14 | −4.82 | −72.527 | −69.190 | −3.337 |  |
| Br 16 | −4.77 | −72.637 | −69.268 | −3.369 |  |
| Br 15 | −4.76 | −72.591 | −69.215 | −3.376 |  |
| Br 17 | −4.73 | −72.641 | −69.257 | −3.384 |  |
| Br 18 | −4.73 | −72.904 | −69.518 | −3.386 |  |
| Br 20 | −4.70 | −72.007 | −68.680 | −3.327 |  |
| Br 19 | −4.70 | −72.339 | −69.006 | −3.333 |  |
| Br 22 | −4.69 | −72.552 | −69.216 | −3.337 |  |
| Br 23 | −4.67 | −72.491 | −69.110 | −3.381 |  |
| Br 21 | −4.64 | −72.034 | −68.685 | −3.350 |  |
| Br 24 | −4.64 | −72.831 | −69.489 | −3.342 |  |
| Br 25 | −4.64 | −72.598 | −69.198 | −3.400 |  |
| K 1 | −3.85 | −88.360 | −84.950 | −3.410 |  |
| Au 117 | −3.28 | −101.410 | −98.036 | −3.373 |  |
| Y 89 | −3.28 | −47.627 | −44.208 | −3.420 |  |
| Y 91 | −3.24 | −47.715 | −44.363 | −3.352 |  |
| Y 90 | −3.23 | −47.891 | −44.552 | −3.339 |  |
| Y 93 | −3.22 | −47.953 | −44.569 | −3.385 |  |
| Y 92 | −3.22 | −47.590 | −44.218 | −3.372 |  |
| Y 94 | −3.20 | −47.976 | −44.555 | −3.420 |  |
| Y 95 | −3.17 | −47.779 | −44.428 | −3.351 |  |
| Y 96 | −3.16 | −47.728 | −44.330 | −3.398 |  |
| Y 97 | −3.14 | −47.802 | −44.428 | −3.374 |  |
| Y 98 | −3.14 | −47.416 | −44.043 | −3.373 |  |
| Y 99 | −3.13 | −47.879 | −44.468 | −3.411 |  |
| Au 118 | −3.12 | −101.779 | −98.371 | −3.408 |  |
| Y 100 | −3.11 | −47.741 | −44.355 | −3.386 |  |
| Ag 113 | −3.06 | −100.235 | −96.855 | −3.380 |  |
| Ag 114 | −2.89 | −100.986 | −97.573 | −3.414 |  |
| K 2 | −2.55 | −88.225 | −84.824 | −3.401 | yes |
| Br 26 | −1.79 | −72.897 | −69.522 | −3.375 | yes |
| Br 27 | −1.74 | −72.511 | −69.126 | −3.385 | yes |
| Br 28 | −1.71 | −72.664 | −69.290 | −3.373 | yes |
| Br 29 | −1.68 | −72.542 | −69.149 | −3.392 | yes |
| Br 30 | −1.66 | −72.405 | −69.039 | −3.366 | yes |
| Br 31 | −1.64 | −72.708 | −69.337 | −3.371 | yes |
| Br 32 | −1.63 | −72.660 | −69.267 | −3.393 | yes |
| Br 33 | −1.61 | −72.713 | −69.334 | −3.380 | yes |
| Br 34 | −1.59 | −72.531 | −69.155 | −3.376 | yes |
| Br 35 | −1.58 | −72.173 | −68.772 | −3.400 | yes |
| Br 36 | −1.58 | −72.429 | −69.044 | −3.384 | yes |
| Br 37 | −1.55 | −72.750 | −69.364 | −3.386 | yes |
| Br 38 | −1.54 | −72.704 | −69.333 | −3.372 | yes |
| Br 39 | −1.54 | −73.095 | −69.716 | −3.379 | yes |
| Br 40 | −1.54 | −72.238 | −68.831 | −3.407 | yes |
| Br 41 | −1.51 | −72.593 | −69.219 | −3.374 | yes |
| Br 42 | −1.49 | −72.801 | −69.426 | −3.376 | yes |
| Br 43 | −1.47 | −72.722 | −69.353 | −3.369 | yes |
| Br 44 | −1.40 | −71.859 | −68.494 | −3.365 | yes |
| Br 45 | −1.37 | −72.928 | −69.552 | −3.375 | yes |
| Br 46 | −1.23 | −73.299 | −69.910 | −3.390 | yes |
| Br 47 | 1.23 | −73.168 | −69.783 | −3.386 | yes |
| Br 48 | 1.43 | −73.166 | −69.750 | −3.415 | yes |
| Br 49 | 1.48 | −72.473 | −69.063 | −3.409 | yes |
| Br 50 | 1.51 | −72.962 | −69.566 | −3.396 | yes |
| Br 51 | 1.53 | −72.758 | −69.411 | −3.348 | yes |
| Br 52 | 1.54 | −72.041 | −68.664 | −3.376 | yes |
| Br 53 | 1.54 | −72.715 | −69.336 | −3.379 | yes |
| Br 54 | 1.59 | −72.646 | −69.296 | −3.350 | yes |
| Br 55 | 1.59 | −72.554 | −69.180 | −3.374 | yes |
| Br 56 | 1.61 | −72.575 | −69.190 | −3.385 | yes |
| Br 57 | 1.63 | −72.608 | −69.215 | −3.393 | yes |
| Br 58 | 1.63 | −72.669 | −69.268 | −3.401 | yes |
| Br 59 | 1.65 | −72.669 | −69.257 | −3.412 | yes |
| Br 60 | 1.66 | −72.891 | −69.518 | −3.373 | yes |
| Br 61 | 1.69 | −72.416 | −69.006 | −3.410 | yes |
| Br 62 | 1.70 | −72.075 | −68.680 | −3.395 | yes |
| Br 63 | 1.71 | −72.096 | −68.685 | −3.411 | yes |
| Br 64 | 1.72 | −72.632 | −69.216 | −3.416 | yes |
| Br 65 | 1.74 | −72.484 | −69.110 | −3.374 | yes |
| Br 66 | 1.76 | −72.901 | −69.489 | −3.411 | yes |
| Br 67 | 1.77 | −72.576 | −69.198 | −3.378 | yes |
| K 3 | 2.49 | −88.364 | −84.950 | −3.414 | yes |
| Au 119 | 3.12 | −101.434 | −98.036 | −3.398 |  |
| Y 101 | 3.14 | −47.577 | −44.208 | −3.370 |  |
| Y 103 | 3.16 | −47.752 | −44.363 | −3.389 |  |
| Y 102 | 3.16 | −47.891 | −44.552 | −3.340 |  |
| Y 104 | 3.18 | −47.649 | −44.218 | −3.431 |  |
| Y 105 | 3.19 | −47.933 | −44.569 | −3.364 |  |
| Y 106 | 3.21 | −47.953 | −44.555 | −3.397 |  |
| Y 107 | 3.23 | −47.848 | −44.428 | −3.420 |  |
| Y 108 | 3.25 | −47.750 | −44.330 | −3.420 |  |
| Y 109 | 3.27 | −47.746 | −44.428 | −3.318 |  |
| Au 120 | 3.27 | −101.783 | −98.371 | −3.412 |  |
| Y 111 | 3.27 | −47.893 | −44.468 | −3.425 |  |
| Y 110 | 3.27 | −47.459 | −44.043 | −3.416 |  |
| Y 112 | 3.28 | −47.755 | −44.355 | −3.400 |  |
| Ag 115 | 3.32 | −100.243 | −96.855 | −3.388 |  |
| Ag 116 | 3.53 | −100.975 | −97.573 | −3.402 |  |
| K 4 | 3.82 | −88.237 | −84.824 | −3.413 |  |
| Br 68 | 4.62 | −72.842 | −69.522 | −3.320 |  |
| Br 69 | 4.66 | −72.467 | −69.126 | −3.341 |  |
| Br 70 | 4.70 | −72.623 | −69.290 | −3.332 |  |
| Br 71 | 4.72 | −72.527 | −69.149 | −3.377 |  |
| Br 72 | 4.74 | −72.427 | −69.039 | −3.388 |  |
| Br 73 | 4.76 | −72.698 | −69.337 | −3.362 |  |
| Br 75 | 4.79 | −72.703 | −69.334 | −3.370 |  |
| Br 74 | 4.79 | −72.667 | −69.267 | −3.400 |  |
| Br 77 | 4.81 | −72.161 | −68.772 | −3.388 |  |
| Br 76 | 4.82 | −72.551 | −69.155 | −3.396 |  |
| Br 78 | 4.82 | −72.449 | −69.044 | −3.405 |  |
| Br 82 | 4.86 | −72.169 | −68.831 | −3.338 |  |
| Br 83 | 4.86 | −72.642 | −69.219 | −3.423 |  |
| Br 79 | 4.87 | −72.783 | −69.364 | −3.419 |  |
| Br 84 | 4.88 | −72.673 | −69.426 | −3.247 |  |
| Br 81 | 4.89 | −73.063 | −69.716 | −3.347 |  |
| Br 80 | 4.89 | −72.668 | −69.333 | −3.335 |  |
| Br 85 | 4.96 | −72.736 | −69.353 | −3.383 |  |
| Br 86 | 5.00 | −71.853 | −68.494 | −3.359 |  |
| Br 87 | 5.03 | −72.926 | −69.552 | −3.374 |  |
| Br 88 | 5.17 | −73.309 | −69.910 | −3.399 |  |

The 44 inner atoms' mean shift is −3.386 eV, with a scatter of 0.016 about a slope that, if it went on, would drop 0.02 eV from the middle to a side.

So the crystal's valence top lies at 0.023 + (−3.386) = −3.363 eV on the slab's zero. The ionisation energy is 3.317 − (−3.363) = 6.679 eV, as the mean of 6.69 below and 6.67 above. The electron affinity is that less the gap, 6.679 − 3.123 = 3.556 eV.

At each point of the relaxation the driver returned the mean vacuum level and the held cores' mean potential, in eV.

| Point | Vacuum | Cores | Difference |
| --- | --- | --- | --- |
| 1 | 3.317 | −73.339 | 76.656 |
| 2 | 3.316 | −73.338 | 76.654 |

For both energies the error in eV is 0.016 for the inner cores' scatter, 0.016 for the field inside, 0.002 for the last step of the relaxation and 0.000 for the mesh, which combine as √(0.016² + 0.016² + 0.002² + 0.000²) = 0.023, with the mesh's taken from (001). The slab's highest filled level lies 0.01 eV above the crystal's valence top. Within the atoms' spheres it is 50% Ag d and 46% Br p, with 71% on the 63% of the atoms that lie within 2.5 Å of the outermost. The slab's lowest empty level lies 0.03 eV above the crystal's conduction bottom. Within the atoms' spheres it is 42% Y d, 24% Br p and 11% Au d, with 84% on the 63% of the atoms that lie within 2.5 Å of the outermost.

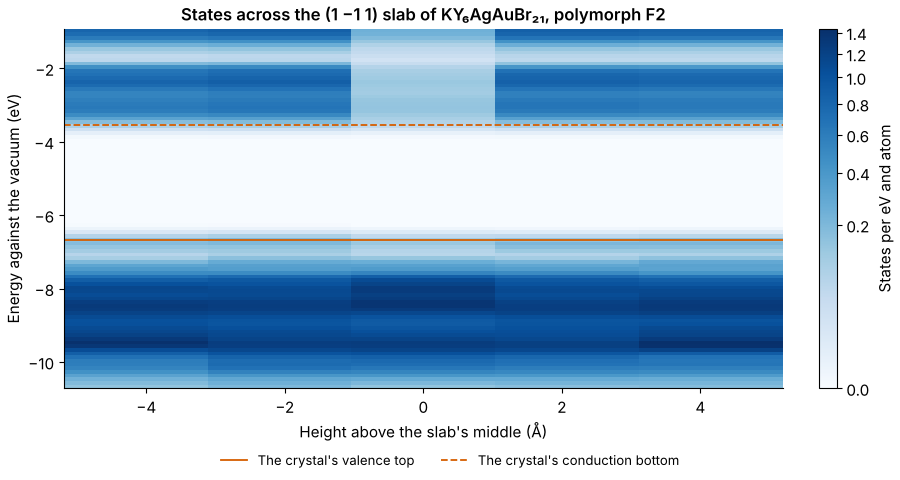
The density of states in slices across the (1 −1 1) slab in r²SCAN+rVV10, counting only what lies within the atoms' spheres, with each atom shared between its two nearest slices. It comes from a 1×1×1 mesh with each level broadened by a Gaussian of 0.1 eV, so edges are blurred and a wide band can show false dips. The colour scale is stretched at its low end, so that faint states show.

These are the states per eV and atom near the edges, by slices of height in Å. Energies are in eV from the crystal's valence top.

| Energy | −5.2 to −3.1 | −3.1 to −1.0 | −1.0 to 1.0 | 1.0 to 3.1 | 3.1 to 5.2 |
| --- | --- | --- | --- | --- | --- |
| −2.39 | 1.089 | 1.036 | 0.969 | 1.020 | 1.104 |
| −2.19 | 1.028 | 0.985 | 0.920 | 0.979 | 0.992 |
| −1.99 | 1.195 | 1.169 | 1.141 | 1.192 | 1.234 |
| −1.79 | 1.298 | 1.263 | 1.365 | 1.245 | 1.302 |
| −1.59 | 1.141 | 1.157 | 1.270 | 1.119 | 1.203 |
| −1.39 | 1.135 | 1.122 | 1.289 | 1.116 | 1.128 |
| −1.19 | 1.026 | 1.002 | 1.179 | 1.001 | 0.955 |
| −0.99 | 0.696 | 0.760 | 0.875 | 0.758 | 0.685 |
| −0.79 | 0.378 | 0.354 | 0.373 | 0.351 | 0.319 |
| −0.59 | 0.201 | 0.273 | 0.259 | 0.221 | 0.289 |
| −0.39 | 0.070 | 0.096 | 0.066 | 0.075 | 0.088 |
| −0.19 | 0.142 | 0.149 | 0.098 | 0.172 | 0.168 |
| 0.01 | 0.168 | 0.196 | 0.120 | 0.153 | 0.171 |
| 0.21 | 0.014 | 0.018 | 0.010 | 0.008 | 0.010 |
| 0.41 | 0.000 | 0.000 | 0.000 | 0.000 | 0.000 |
| 0.61 | 0.000 | 0.000 | 0.000 | 0.000 | 0.000 |
| 0.81 | 0.000 | 0.000 | 0.000 | 0.000 | 0.000 |
| 1.81 | 0.000 | 0.000 | 0.000 | 0.000 | 0.000 |
| 2.01 | 0.000 | 0.000 | 0.000 | 0.000 | 0.000 |
| 2.21 | 0.000 | 0.000 | 0.000 | 0.000 | 0.000 |
| 2.41 | 0.000 | 0.000 | 0.000 | 0.000 | 0.000 |
| 2.61 | 0.000 | 0.000 | 0.000 | 0.000 | 0.000 |
| 2.81 | 0.000 | 0.000 | 0.000 | 0.000 | 0.000 |
| 3.01 | 0.028 | 0.031 | 0.018 | 0.027 | 0.030 |
| 3.21 | 0.176 | 0.186 | 0.078 | 0.182 | 0.186 |
| 3.41 | 0.482 | 0.511 | 0.124 | 0.508 | 0.489 |
| 3.61 | 0.632 | 0.673 | 0.145 | 0.661 | 0.632 |
| 3.81 | 0.582 | 0.624 | 0.138 | 0.636 | 0.614 |
| 4.01 | 0.548 | 0.589 | 0.112 | 0.574 | 0.556 |
| 4.21 | 0.753 | 0.801 | 0.126 | 0.788 | 0.752 |
| 4.41 | 0.761 | 0.818 | 0.120 | 0.822 | 0.787 |
| 4.61 | 0.664 | 0.725 | 0.101 | 0.692 | 0.668 |
| 4.81 | 0.191 | 0.206 | 0.042 | 0.154 | 0.149 |
| 5.01 | 0.054 | 0.059 | 0.035 | 0.068 | 0.068 |
| 5.21 | 0.136 | 0.149 | 0.056 | 0.141 | 0.134 |
| 5.41 | 0.420 | 0.449 | 0.134 | 0.444 | 0.421 |
| 5.61 | 0.746 | 0.791 | 0.231 | 0.812 | 0.780 |

### The (010) face

The slab has 60 atoms in 1 repeat of the crystal, and as cut is 12.0 Å thick. No thicker one was run in DFT.

This is VASP's electrostatic energy of an electron, averaged over planes, on the slab's own zero. Each pair is a height above the slab's middle in Å and the energy in eV.

```
−13.26 2.637; −12.76 2.637; −12.26 2.637; −11.76 2.637; −11.26 2.637; −10.76 2.637; −10.26 2.637; −9.76 2.637; −9.26 2.637; −8.76 2.636; −8.26 2.631; −7.76 2.607; −7.26 2.485; −6.76 1.864; −6.26 0.046; −5.76 −1.790; −5.26 −3.109; −4.76 −3.774; −4.26 −3.288; −3.76 −3.994; −3.26 −4.506; −2.76 −4.099; −2.26 −3.979; −1.76 −4.085; −1.26 −3.584; −0.76 −3.989; −0.26 −4.874; 0.24 −4.590; 0.74 −3.460; 1.24 −2.832; 1.74 −3.207; 2.24 −3.334; 2.74 −3.508; 3.24 −3.503; 3.74 −3.216; 4.24 −2.758; 4.74 −3.200; 5.24 −2.466; 5.74 −1.013; 6.24 0.631; 6.74 2.340; 7.24 2.959; 7.74 3.080; 8.24 3.103; 8.74 3.108; 9.24 3.109; 9.74 3.109; 10.24 3.109; 10.74 3.109; 11.24 3.109; 11.74 3.109; 12.24 3.109; 12.74 3.109; 13.24 3.109
```

The vacuum level, read 1.5 Å from the cell's edge, is 2.637 eV below the slab and 3.109 above it. It changes by 0.000 eV over the next 0.7 Å inward.

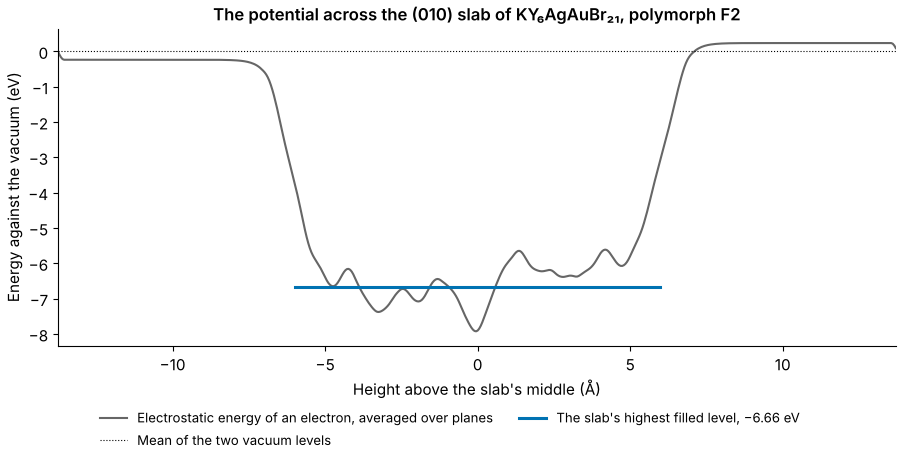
The potential across the (010) slab in r²SCAN+rVV10, with the slab's own highest filled level. The step at the cell's edge is the dipole correction.

VASP printed the potential at each atom's core, and the levels at the k-points of the slab's highest filled one and its lowest empty one:

```
 average (electrostatic) potential at core
       1 -89.5615       2 -89.0070       3 -72.2990       4 -73.1264       5 -73.0505
       6 -72.1433       7 -73.1920       8 -72.6835       9 -73.3351      10 -73.1874
      11 -73.5628      12 -73.2365      13 -73.0451      14 -73.8437      15 -73.3456
      16 -72.9406      17 -73.4448      18 -73.4515      19 -74.0205      20 -72.9588
      21 -73.1795      22 -73.2457      23 -73.0994      24 -73.3412      25 -73.1548
      26 -72.9496      27 -72.7081      28 -72.4314      29 -73.6401      30 -73.2975
      31 -73.1140      32 -72.4913      33 -72.4709      34 -73.0252      35 -72.7750
      36 -72.9269      37 -72.8667      38 -72.8437      39 -72.0193      40 -72.8071
      41 -71.7769      42 -72.3199      43 -72.8082      44 -71.8778      45 -48.1638
      46 -48.4525      47 -48.1009      48 -48.4220      49 -48.4609      50 -48.0960
      51 -48.4223      52 -48.2243      53 -48.1345      54 -47.6809      55 -47.6095
      56 -47.8481      57-101.4961      58-100.6349      59-102.3896      60-101.9363

 k-point     2 :       0.5000    0.0000    0.0000
  band No.  band energies     occupation 
    258      -4.1250      2.00000
    259      -3.9135      2.00000
    260      -3.7867      2.00000
    261      -0.8238      0.00000
    262      -0.5843      0.00000
    263      -0.4491      0.00000
```

The potential at each atom's core, in eV, is compared with that at the same site of the crystal. The atoms marked as inner give the shift between the two zeros, and the others show how far the face's influence reaches.

| Atom | Height (Å) | In the slab | In the crystal | Shift | Inner |
| --- | --- | --- | --- | --- | --- |
| Br 6 | −5.98 | −72.143 | −69.006 | −3.137 |  |
| Br 3 | −5.97 | −72.299 | −68.772 | −3.527 |  |
| Br 4 | −5.68 | −73.126 | −69.219 | −3.907 |  |
| Br 5 | −5.25 | −73.050 | −69.149 | −3.901 |  |
| Br 7 | −5.02 | −73.192 | −69.155 | −4.037 |  |
| Br 8 | −4.97 | −72.683 | −69.566 | −3.118 |  |
| K 1 | −4.74 | −89.561 | −84.950 | −4.612 |  |
| Y 45 | −4.71 | −48.164 | −44.428 | −3.736 |  |
| Br 9 | −4.40 | −73.335 | −69.364 | −3.971 |  |
| Y 46 | −4.14 | −48.453 | −44.468 | −3.985 |  |
| Br 10 | −3.67 | −73.187 | −69.489 | −3.698 |  |
| Y 47 | −3.66 | −48.101 | −44.330 | −3.771 |  |
| Br 11 | −3.46 | −73.563 | −69.716 | −3.847 |  |
| Br 12 | −3.33 | −73.237 | −69.216 | −4.021 |  |
| Y 48 | −3.14 | −48.422 | −44.355 | −4.067 |  |
| Ag 57 | −3.10 | −101.496 | −97.573 | −3.924 |  |
| Br 13 | −2.93 | −73.045 | −69.044 | −4.001 |  |
| Br 14 | −2.48 | −73.844 | −69.910 | −3.934 |  |
| Br 15 | −2.23 | −73.346 | −69.257 | −4.088 | yes |
| Br 16 | −2.22 | −72.941 | −69.063 | −3.877 | yes |
| Au 59 | −1.88 | −102.390 | −98.371 | −4.019 | yes |
| Br 17 | −1.81 | −73.445 | −69.426 | −4.019 | yes |
| Br 18 | −1.54 | −73.451 | −69.552 | −3.899 | yes |
| Br 19 | −1.54 | −74.020 | −69.750 | −4.270 | yes |
| Br 20 | −1.06 | −72.959 | −69.198 | −3.761 | yes |
| Y 49 | −0.75 | −48.461 | −44.552 | −3.909 | yes |
| Br 21 | −0.65 | −73.180 | −69.290 | −3.889 | yes |
| Br 22 | −0.50 | −73.246 | −69.268 | −3.978 | yes |
| Br 23 | −0.35 | −73.099 | −69.333 | −3.767 | yes |
| Y 50 | −0.24 | −48.096 | −44.218 | −3.878 | yes |
| Au 60 | −0.05 | −101.936 | −98.036 | −3.900 | yes |
| Br 24 | 0.18 | −73.341 | −69.518 | −3.823 | yes |
| Y 51 | 0.28 | −48.422 | −44.555 | −3.867 | yes |
| Br 25 | 0.46 | −73.155 | −69.334 | −3.821 | yes |
| Br 26 | 0.59 | −72.950 | −69.110 | −3.840 | yes |
| Y 52 | 0.71 | −48.224 | −44.428 | −3.796 | yes |
| Br 27 | 1.02 | −72.708 | −69.126 | −3.582 | yes |
| Br 28 | 1.49 | −72.431 | −68.494 | −3.937 | yes |
| Br 29 | 1.56 | −73.640 | −69.783 | −3.858 | yes |
| Br 30 | 1.76 | −73.297 | −69.411 | −3.887 | yes |
| Br 31 | 2.17 | −73.114 | −69.337 | −3.777 | yes |
| Br 32 | 2.18 | −72.491 | −68.831 | −3.660 | yes |
| Br 33 | 2.23 | −72.471 | −68.685 | −3.786 |  |
| Ag 58 | 2.62 | −100.635 | −96.855 | −3.780 |  |
| Br 34 | 2.85 | −73.025 | −69.215 | −3.811 |  |
| Y 53 | 3.14 | −48.135 | −44.363 | −3.772 |  |
| Br 35 | 3.28 | −72.775 | −69.039 | −3.736 |  |
| Br 36 | 3.34 | −72.927 | −69.296 | −3.630 |  |
| Br 37 | 3.64 | −72.867 | −69.522 | −3.345 |  |
| Y 54 | 3.64 | −47.681 | −44.208 | −3.473 |  |
| Y 55 | 3.96 | −47.609 | −44.043 | −3.567 |  |
| Br 38 | 4.32 | −72.844 | −69.190 | −3.653 |  |
| Y 56 | 4.63 | −47.848 | −44.569 | −3.280 |  |
| Br 39 | 4.81 | −72.019 | −69.353 | −2.666 |  |
| K 2 | 4.84 | −89.007 | −84.824 | −4.183 |  |
| Br 40 | 4.93 | −72.807 | −69.180 | −3.627 |  |
| Br 42 | 5.20 | −72.320 | −68.680 | −3.640 |  |
| Br 43 | 5.62 | −72.808 | −69.336 | −3.472 |  |
| Br 41 | 5.94 | −71.777 | −69.267 | −2.510 |  |
| Br 44 | 6.01 | −71.878 | −68.664 | −3.214 |  |

The 24 inner atoms' mean shift is −3.879 eV, with a scatter of 0.109 about a slope that, if it went on, would drop 0.36 eV from the middle to a side.

No band edges are taken from this face, since its two sides differ, and its middle holds a field of about 0.06 V/Å, in a slab 12 Å thick. Its own highest filled level lies 6.42 and 6.90 eV under the vacuum below and above.

### The (001) face

The slab has 60 atoms in 1 repeat of the crystal, and as cut is 15.1 Å thick. No thicker one was run in DFT.

This is VASP's electrostatic energy of an electron, averaged over planes, on the slab's own zero. Each pair is a height above the slab's middle in Å and the energy in eV.

```
−14.83 2.924; −14.33 2.924; −13.83 2.924; −13.33 2.924; −12.83 2.924; −12.33 2.924; −11.83 2.924; −11.33 2.923; −10.83 2.922; −10.33 2.918; −9.83 2.899; −9.33 2.799; −8.83 2.307; −8.33 0.706; −7.83 −0.191; −7.33 −1.254; −6.83 −3.000; −6.33 −3.827; −5.83 −4.017; −5.33 −3.824; −4.83 −4.307; −4.33 −4.488; −3.83 −4.704; −3.33 −3.717; −2.83 −2.244; −2.33 −2.356; −1.83 −3.088; −1.33 −3.670; −0.83 −4.107; −0.33 −5.368; 0.17 −6.188; 0.67 −4.773; 1.17 −3.005; 1.67 −2.557; 2.17 −2.382; 2.67 −1.900; 3.17 −2.126; 3.67 −2.793; 4.17 −2.909; 4.67 −3.687; 5.17 −5.202; 5.67 −4.853; 6.17 −2.423; 6.67 −0.479; 7.17 0.250; 7.67 1.103; 8.17 2.325; 8.67 3.747; 9.17 4.038; 9.67 4.098; 10.17 4.110; 10.67 4.112; 11.17 4.113; 11.67 4.113; 12.17 4.113; 12.67 4.113; 13.17 4.113; 13.67 4.113; 14.17 4.113; 14.67 4.113
```

The vacuum level, read 1.5 Å from the cell's edge, is 2.924 eV below the slab and 4.113 above it. It changes by 0.000 eV over the next 0.7 Å inward.

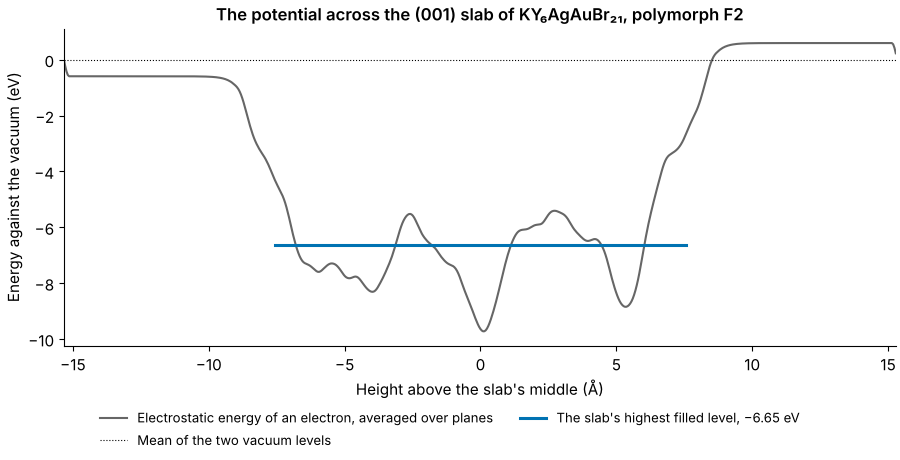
The potential across the (001) slab in r²SCAN+rVV10, with the slab's own highest filled level. The step at the cell's edge is the dipole correction.

VASP printed the potential at each atom's core, and the levels at the k-points of the slab's highest filled one and its lowest empty one:

```
 average (electrostatic) potential at core
       1 -89.0856       2 -88.6152       3 -71.8873       4 -72.8735       5 -72.2823
       6 -72.9809       7 -72.3328       8 -72.0492       9 -73.2529      10 -73.1097
      11 -72.9909      12 -72.4437      13 -72.9003      14 -72.7161      15 -73.4794
      16 -73.1696      17 -73.0568      18 -72.9193      19 -73.0575      20 -72.6795
      21 -72.6454      22 -73.2048      23 -72.7938      24 -72.7758      25 -73.1653
      26 -73.3391      27 -72.6776      28 -72.4879      29 -72.6796      30 -72.3560
      31 -72.6257      32 -72.4359      33 -72.2209      34 -72.2900      35 -72.8437
      36 -72.1083      37 -72.2981      38 -72.2878      39 -71.7826      40 -71.7325
      41 -72.2138      42 -71.1200      43 -72.1249      44 -71.1471      45 -47.9487
      46 -48.0136      47 -47.7898      48 -48.2965      49 -48.0836      50 -48.0463
      51 -47.8407      52 -47.6759      53 -47.4889      54 -47.1453      55 -47.1828
      56 -47.1959      57-101.2322      58-100.4146      59-101.8273      60-101.3475

 k-point     1 :       0.0000    0.0000    0.0000
  band No.  band energies     occupation 
    258      -3.4899      2.00000
    259      -3.4522      2.00000
    260      -3.1284      2.00000
    261      -0.3856      0.00000
    262      -0.1813      0.00000
    263      -0.1153      0.00000

 k-point     3 :       0.0000    0.5000    0.0000
  band No.  band energies     occupation 
    258      -3.5020      2.00000
    259      -3.4692      2.00000
    260      -3.1349      2.00000
    261      -0.3944      0.00000
    262      -0.1941      0.00000
    263      -0.1317      0.00000
```

The potential at each atom's core, in eV, is compared with that at the same site of the crystal. The atoms marked as inner give the shift between the two zeros, and the others show how far the face's influence reaches.

| Atom | Height (Å) | In the slab | In the crystal | Shift | Inner |
| --- | --- | --- | --- | --- | --- |
| Br 5 | −7.99 | −72.282 | −69.155 | −3.127 |  |
| Br 3 | −7.98 | −71.887 | −69.333 | −2.554 |  |
| Br 4 | −7.02 | −72.874 | −69.296 | −3.577 |  |
| K 1 | −7.01 | −89.086 | −84.824 | −4.262 |  |
| Br 6 | −6.53 | −72.981 | −69.198 | −3.783 |  |
| Br 7 | −6.32 | −72.333 | −68.664 | −3.669 |  |
| Br 8 | −6.06 | −72.049 | −68.831 | −3.218 |  |
| Y 45 | −6.00 | −47.949 | −44.428 | −3.520 |  |
| Y 46 | −5.56 | −48.014 | −44.330 | −3.684 |  |
| Br 9 | −5.45 | −73.253 | −69.411 | −3.842 |  |
| Y 47 | −5.00 | −47.790 | −44.208 | −3.582 |  |
| Br 10 | −4.90 | −73.110 | −69.426 | −3.684 |  |
| Br 11 | −4.57 | −72.991 | −69.063 | −3.928 |  |
| Br 12 | −4.33 | −72.444 | −68.772 | −3.671 |  |
| Y 48 | −4.08 | −48.297 | −44.552 | −3.745 |  |
| Br 13 | −3.72 | −72.900 | −69.126 | −3.774 |  |
| K 2 | −3.72 | −88.615 | −84.950 | −3.666 |  |
| Br 14 | −3.66 | −72.716 | −69.180 | −3.536 |  |
| Br 15 | −3.27 | −73.479 | −69.716 | −3.763 |  |
| Br 16 | −2.83 | −73.170 | −69.518 | −3.652 |  |
| Br 17 | −2.53 | −73.057 | −69.522 | −3.535 | yes |
| Ag 57 | −2.08 | −101.232 | −97.573 | −3.660 | yes |
| Br 18 | −1.69 | −72.919 | −69.290 | −3.629 | yes |
| Br 19 | −1.69 | −73.058 | −69.566 | −3.492 | yes |
| Br 20 | −1.28 | −72.680 | −69.215 | −3.465 | yes |
| Y 49 | −1.10 | −48.084 | −44.569 | −3.515 | yes |
| Br 21 | −0.84 | −72.645 | −69.149 | −3.496 | yes |
| Br 22 | −0.46 | −73.205 | −69.750 | −3.454 | yes |
| Y 50 | −0.34 | −48.046 | −44.555 | −3.491 | yes |
| Br 23 | −0.16 | −72.794 | −69.337 | −3.457 | yes |
| Br 24 | −0.03 | −72.776 | −69.336 | −3.440 | yes |
| Au 59 | 0.27 | −101.827 | −98.371 | −3.457 | yes |
| Br 25 | 0.44 | −73.165 | −69.783 | −3.383 | yes |
| Y 51 | 0.50 | −47.841 | −44.468 | −3.373 | yes |
| Br 26 | 0.60 | −73.339 | −69.910 | −3.429 | yes |
| Y 52 | 1.01 | −47.676 | −44.363 | −3.313 | yes |
| Br 27 | 1.18 | −72.678 | −69.267 | −3.410 | yes |
| Br 28 | 1.78 | −72.488 | −69.216 | −3.272 | yes |
| Br 29 | 1.87 | −72.680 | −69.334 | −3.346 | yes |
| Br 30 | 2.27 | −72.356 | −69.190 | −3.166 | yes |
| Au 60 | 2.41 | −101.347 | −98.036 | −3.311 | yes |
| Br 31 | 2.87 | −72.626 | −69.364 | −3.262 |  |
| Br 32 | 3.33 | −72.436 | −69.268 | −3.168 |  |
| Br 33 | 3.37 | −72.221 | −69.039 | −3.182 |  |
| Br 34 | 3.75 | −72.290 | −69.006 | −3.284 |  |
| Br 36 | 4.07 | −72.108 | −68.685 | −3.424 |  |
| Y 53 | 4.26 | −47.489 | −44.355 | −3.134 |  |
| Br 35 | 4.51 | −72.844 | −69.552 | −3.291 |  |
| Y 54 | 4.82 | −47.145 | −44.043 | −3.103 |  |
| Br 38 | 5.17 | −72.288 | −69.257 | −3.030 |  |
| Ag 58 | 5.32 | −100.415 | −96.855 | −3.560 |  |
| Br 37 | 5.34 | −72.298 | −69.219 | −3.079 |  |
| Y 55 | 5.42 | −47.183 | −44.218 | −2.965 |  |
| Br 39 | 5.55 | −71.783 | −68.494 | −3.288 |  |
| Br 40 | 5.92 | −71.733 | −68.680 | −3.053 |  |
| Y 56 | 5.98 | −47.196 | −44.428 | −2.768 |  |
| Br 41 | 6.41 | −72.214 | −69.044 | −3.169 |  |
| Br 43 | 6.90 | −72.125 | −69.353 | −2.772 |  |
| Br 42 | 7.66 | −71.120 | −69.110 | −2.010 |  |
| Br 44 | 7.67 | −71.147 | −69.489 | −1.658 |  |

The 21 inner atoms' mean shift is −3.433 eV, with a scatter of 0.051 about a slope that, if it went on, would drop 0.54 eV from the middle to a side.

No band edges are taken from this face, since its two sides differ, and its middle holds a field of about 0.07 V/Å, in a slab 15 Å thick. Its own highest filled level lies 6.05 and 7.24 eV under the vacuum below and above.

### The alignment

| Face | Ionisation energy, r²SCAN+rVV10 (eV) | Electron affinity (eV) |
| --- | --- | --- |
| (1 −1 1) | 6.68 | 3.56 |

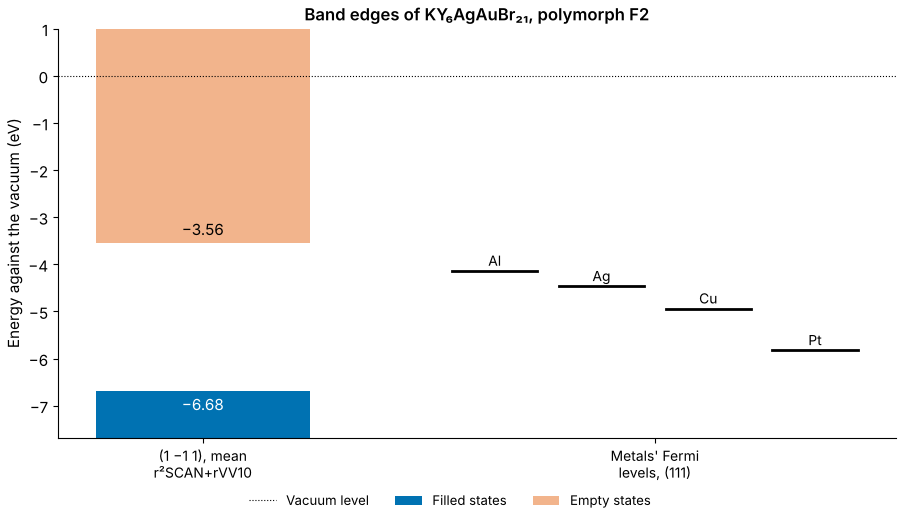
The band edges against the vacuum, face by face, beside the Fermi levels of metals as calculated in r²SCAN+rVV10. A mean is that of a slab's two unlike sides.

In r²SCAN+rVV10 the (1 −1 1) slab has no state as much as 0.15 eV inside the crystal's gap, on its k-mesh.

By the Schottky–Mott rule a metal of work function Φ has a barrier of Φ less the affinity for electrons, and of the ionisation energy less Φ for holes. A negative barrier means that carriers spill in. Real interfaces have states of their own, which draw the barriers toward a common value. The metals' work functions come from (111) slabs, calculated in r²SCAN+rVV10 by the same method. For each, the Fermi level and the planar average were:

```
Al, 9 layers, 20×20×1 mesh

 E-fermi :   4.0038     XC(G=0):  -7.6679     alpha+bet : -9.9940

−14.64 8.146; −13.14 8.146; −11.64 8.032; −10.14 3.371; −8.64 −3.695; −7.14 −11.490; −5.64 3.044; −4.14 −6.661; −2.64 −9.401; −1.14 3.188; 0.36 −9.142; 1.86 −6.858; 3.36 3.047; 4.86 −11.383; 6.36 −4.547; 7.86 2.814; 9.36 −13.411; 10.86 7.278; 12.36 8.130; 13.86 8.147; 15.36 8.145
```

So Al has 8.146 − (4.004) = 4.14 eV.

```
Ag, 9 layers, 20×20×1 mesh

 E-fermi :   3.0705     XC(G=0):  -8.9833     alpha+bet : -6.3007

−15.12 7.538; −13.62 7.537; −12.12 7.489; −10.62 5.384; −9.12 −10.134; −7.62 −4.396; −6.12 2.654; −4.62 −13.264; −3.12 0.235; −1.62 −0.237; −0.12 −13.071; 1.38 2.918; 2.88 −5.026; 4.38 −9.917; 5.88 3.656; 7.38 −9.875; 8.88 −4.741; 10.38 3.585; 11.88 7.450; 13.38 7.536; 14.88 7.538
```

So Ag has 7.538 − (3.070) = 4.47 eV.

```
Cu, 10 layers, 22×22×1 mesh

 E-fermi :   1.7365     XC(G=0):  -9.4817     alpha+bet : -7.3724

−14.81 6.679; −13.31 6.674; −11.81 6.627; −10.31 4.255; −8.81 −5.879; −7.31 −8.695; −5.81 −1.137; −4.31 0.255; −2.81 −7.567; −1.31 −7.301; 0.19 0.661; 1.69 −1.623; 3.19 −9.003; 4.69 −5.147; 6.19 1.355; 7.69 −3.765; 9.19 −9.046; 10.69 5.743; 12.19 6.656; 13.69 6.675; 15.19 6.680
```

So Cu has 6.679 − (1.736) = 4.94 eV.

```
Pt, 9 layers, 20×20×1 mesh

 E-fermi :   4.3449     XC(G=0): -10.1580     alpha+bet : -9.2344

−14.69 10.172; −13.19 10.170; −11.69 10.127; −10.19 6.765; −8.69 −10.223; −7.19 −10.721; −5.69 3.965; −4.19 −12.144; −2.69 −10.215; −1.19 3.995; 0.31 −12.902; 1.81 −9.117; 3.31 3.831; 4.81 −13.684; 6.31 −8.427; 7.81 4.113; 9.31 −14.334; 10.81 9.616; 12.31 10.164; 13.81 10.171; 15.31 10.172
```

So Pt has 10.172 − (4.345) = 5.83 eV.

The barriers are those on (1 −1 1), as the mean of its two sides, in r²SCAN+rVV10, whose ionisation energy is 6.68 eV and affinity 3.56 eV.

| Metal | Φ on (111) (eV) | Barrier for electrons (eV) | Barrier for holes (eV) |
| --- | --- | --- | --- |
| Al | 4.14 | 0.59 | 2.54 |
| Ag | 4.47 | 0.91 | 2.21 |
| Cu | 4.94 | 1.39 | 1.74 |
| Pt | 5.83 | 2.27 | 0.85 |

### Other orderings of this polymorph

#### F2-2

It stands for 32% of the weight at 300 K. For its crystal VASP printed:

```
 average (electrostatic) potential at core
       1 -84.6504       2 -84.8119       3 -68.5092       4 -68.5417       5 -69.5224
       6 -68.2430       7 -69.2826       8 -69.3934       9 -69.7567      10 -69.2051
      11 -69.5110      12 -69.2425      13 -69.3037      14 -69.5373      15 -69.2596
      16 -69.2903      17 -68.9772      18 -69.2154      19 -68.7607      20 -68.9640
      21 -69.1037      22 -69.4726      23 -69.3391      24 -69.3239      25 -69.2771
      26 -69.1651      27 -69.2238      28 -69.6716      29 -69.4662      30 -69.4286
      31 -69.8080      32 -69.7677      33 -69.2712      34 -69.8627      35 -69.1946
      36 -69.5361      37 -69.3553      38 -69.0102      39 -69.5272      40 -69.2180
      41 -69.0003      42 -69.1631      43 -69.3320      44 -69.2973      45 -44.4521
      46 -44.5226      47 -44.4342      48 -44.3823      49 -44.5818      50 -44.2165
      51 -44.6288      52 -44.5698      53 -43.9412      54 -44.3061      55 -44.3611
      56 -44.5015      57 -97.1558      58 -97.5886      59 -98.4192      60 -97.9895

 k-point     4 :       0.5000    0.5000    0.0000
  band No.  band energies     occupation 
    258      -0.3809      2.00000
    259      -0.2133      2.00000
    260      -0.0938      2.00000
    261       3.1239      0.00000
    262       3.2390      0.00000
    263       3.2778      0.00000

 k-point     7 :       0.0000    0.5000    0.5000
  band No.  band energies     occupation 
    258      -0.3801      2.00000
    259      -0.2100      2.00000
    260      -0.1007      2.00000
    261       3.1119      0.00000
    262       3.3012      0.00000
    263       3.3383      0.00000
```

With the k-points of its band structure as well, its valence top is −0.094 eV, and its gap is 3.206 eV.

##### The (1 −1 1) face of F2-2

The slab has 120 atoms in 2 repeats of the crystal, and as cut is 10.4 Å thick. No thicker one was run in DFT.

This is VASP's electrostatic energy of an electron, averaged over planes, on the slab's own zero. Each pair is a height above the slab's middle in Å and the energy in eV.

```
−12.47 3.335; −11.97 3.335; −11.47 3.335; −10.97 3.335; −10.47 3.335; −9.97 3.335; −9.47 3.335; −8.97 3.336; −8.47 3.335; −7.97 3.334; −7.47 3.328; −6.97 3.294; −6.47 3.111; −5.97 2.154; −5.47 −2.352; −4.97 −6.936; −4.47 −6.648; −3.97 −3.773; −3.47 −5.415; −2.97 −5.494; −2.47 −4.174; −1.97 −6.911; −1.47 −6.745; −0.97 −1.697; −0.47 2.273; 0.03 2.881; 0.53 1.827; 1.03 −3.385; 1.53 −7.183; 2.03 −6.272; 2.53 −3.854; 3.03 −5.663; 3.53 −5.234; 4.03 −4.409; 4.53 −7.128; 5.03 −6.348; 5.53 −0.769; 6.03 2.500; 6.53 3.159; 7.03 3.284; 7.53 3.308; 8.03 3.312; 8.53 3.313; 9.03 3.313; 9.53 3.313; 10.03 3.313; 10.53 3.312; 11.03 3.312; 11.53 3.312; 12.03 3.312; 12.53 3.312
```

The vacuum level, read 1.5 Å from the cell's edge, is 3.335 eV below the slab and 3.312 above it. It changes by 0.000 eV over the next 0.7 Å inward.

VASP printed the potential at each atom's core, and the levels at the k-points of the slab's highest filled one and its lowest empty one:

```
 average (electrostatic) potential at core
       1 -88.0552       2 -88.1950       3 -88.0586       4 -88.2172       5 -73.1164
       6 -73.1845       7 -71.8681       8 -72.6455       9 -72.4913      10 -72.7987
      11 -72.5545      12 -71.8571      13 -72.8434      14 -72.6357      15 -72.8873
      16 -72.6319      17 -72.5655      18 -72.5938      19 -72.6796      20 -72.3339
      21 -72.5580      22 -72.3266      23 -72.5546      24 -72.8647      25 -73.0379
      26 -72.6481      27 -72.3709      28 -72.7006      29 -72.5828      30 -72.6515
      31 -72.6570      32 -72.7108      33 -72.5691      34 -72.8992      35 -72.4788
      36 -72.8600      37 -72.7672      38 -72.8114      39 -73.1377      40 -72.7245
      41 -72.6557      42 -71.6045      43 -72.1289      44 -72.3388      45 -72.9105
      46 -73.2674      47 -73.1584      48 -73.2291      49 -71.9045      50 -72.7033
      51 -72.5411      52 -72.8374      53 -72.6042      54 -71.9223      55 -72.9073
      56 -72.6790      57 -72.8828      58 -72.6543      59 -72.5818      60 -72.6129
      61 -72.6780      62 -72.3676      63 -72.5442      64 -72.3918      65 -72.6593
      66 -72.9218      67 -73.0645      68 -72.6554      69 -72.3913      70 -72.6691
      71 -72.5345      72 -72.6701      73 -72.6452      74 -72.7122      75 -72.5760
      76 -72.8336      77 -72.5077      78 -72.8389      79 -72.8086      80 -72.7890
      81 -73.1176      82 -72.7008      83 -72.6615      84 -71.5939      85 -72.0707
      86 -72.3225      87 -72.8979      88 -73.2629      89 -47.6026      90 -47.7064
      91 -47.9592      92 -47.8661      93 -47.8992      94 -47.3149      95 -47.7774
      96 -47.6893      97 -47.9609      98 -48.0046      99 -47.8265     100 -47.7486
     101 -47.6302     102 -47.7509     103 -48.0031     104 -47.8543     105 -47.9422
     106 -47.3317     107 -47.8184     108 -47.6811     109 -47.9090     110 -47.9923
     111 -47.8373     112 -47.7681     113-100.5223     114-100.9769     115-100.5487
     116-100.9880     117-101.3717     118-101.8349     119-101.3927     120-101.8374

 k-point     1 :       0.0000    0.0000    0.0000
  band No.  band energies     occupation 
    518      -3.5808      2.00000
    519      -3.5158      2.00000
    520      -3.5090      2.00000
    521      -0.2619      0.00000
    522      -0.2387      0.00000
    523      -0.0929      0.00000
```

The potential at each atom's core, in eV, is compared with that at the same site of the crystal. The atoms marked as inner give the shift between the two zeros, and the others show how far the face's influence reaches.

| Atom | Height (Å) | In the slab | In the crystal | Shift | Inner |
| --- | --- | --- | --- | --- | --- |
| Br 5 | −5.22 | −73.116 | −69.768 | −3.349 |  |
| Br 6 | −5.07 | −73.184 | −69.808 | −3.376 |  |
| Br 7 | −4.99 | −71.868 | −68.509 | −3.359 |  |
| Br 8 | −4.93 | −72.645 | −69.332 | −3.314 |  |
| Br 9 | −4.93 | −72.491 | −69.163 | −3.328 |  |
| Br 11 | −4.91 | −72.555 | −69.215 | −3.339 |  |
| Br 12 | −4.90 | −71.857 | −68.542 | −3.315 |  |
| Br 10 | −4.88 | −72.799 | −69.466 | −3.332 |  |
| Br 13 | −4.88 | −72.843 | −69.511 | −3.332 |  |
| Br 14 | −4.87 | −72.636 | −69.277 | −3.359 |  |
| Br 15 | −4.85 | −72.887 | −69.527 | −3.360 |  |
| Br 17 | −4.83 | −72.566 | −69.218 | −3.347 |  |
| Br 19 | −4.79 | −72.680 | −69.304 | −3.376 |  |
| Br 16 | −4.79 | −72.632 | −69.260 | −3.372 |  |
| Br 18 | −4.79 | −72.594 | −69.224 | −3.370 |  |
| Br 21 | −4.77 | −72.558 | −69.165 | −3.393 |  |
| Br 25 | −4.76 | −73.038 | −69.672 | −3.366 |  |
| Br 22 | −4.76 | −72.327 | −69.000 | −3.326 |  |
| Br 23 | −4.76 | −72.555 | −69.243 | −3.312 |  |
| Br 20 | −4.75 | −72.334 | −68.977 | −3.357 |  |
| Br 24 | −4.75 | −72.865 | −69.537 | −3.327 |  |
| Y 89 | −3.33 | −47.603 | −44.217 | −3.386 |  |
| Au 117 | −3.33 | −101.372 | −97.990 | −3.382 |  |
| K 1 | −3.33 | −88.055 | −84.650 | −3.405 |  |
| Y 90 | −3.32 | −47.706 | −44.361 | −3.345 |  |
| Y 92 | −3.29 | −47.866 | −44.502 | −3.365 |  |
| Y 91 | −3.28 | −47.959 | −44.629 | −3.330 |  |
| Ag 113 | −3.28 | −100.522 | −97.156 | −3.367 |  |
| Y 93 | −3.25 | −47.899 | −44.523 | −3.377 |  |
| Y 94 | −3.24 | −47.315 | −43.941 | −3.374 |  |
| Y 95 | −3.22 | −47.777 | −44.434 | −3.343 |  |
| Y 96 | −3.22 | −47.689 | −44.306 | −3.383 |  |
| Y 98 | −3.21 | −48.005 | −44.582 | −3.423 |  |
| Y 97 | −3.21 | −47.961 | −44.570 | −3.391 |  |
| Y 99 | −3.20 | −47.827 | −44.452 | −3.374 |  |
| Ag 114 | −3.17 | −100.977 | −97.589 | −3.388 |  |
| Y 100 | −3.17 | −47.749 | −44.382 | −3.366 |  |
| Au 118 | −3.16 | −101.835 | −98.419 | −3.416 |  |
| K 2 | −2.86 | −88.195 | −84.812 | −3.383 |  |
| Br 26 | −1.78 | −72.648 | −69.271 | −3.377 | yes |
| Br 27 | −1.77 | −72.371 | −69.010 | −3.361 | yes |
| Br 28 | −1.74 | −72.701 | −69.324 | −3.377 | yes |
| Br 29 | −1.73 | −72.583 | −69.195 | −3.388 | yes |
| Br 30 | −1.72 | −72.651 | −69.283 | −3.369 | yes |
| Br 31 | −1.71 | −72.657 | −69.297 | −3.360 | yes |
| Br 32 | −1.68 | −72.711 | −69.339 | −3.372 | yes |
| Br 33 | −1.68 | −72.569 | −69.205 | −3.364 | yes |
| Br 34 | −1.68 | −72.899 | −69.536 | −3.363 | yes |
| Br 35 | −1.68 | −72.479 | −69.104 | −3.375 | yes |
| Br 36 | −1.66 | −72.860 | −69.473 | −3.387 | yes |
| Br 37 | −1.66 | −72.767 | −69.393 | −3.374 | yes |
| Br 38 | −1.63 | −72.811 | −69.429 | −3.383 | yes |
| Br 39 | −1.60 | −73.138 | −69.757 | −3.381 | yes |
| Br 40 | −1.55 | −72.725 | −69.355 | −3.369 | yes |
| Br 41 | −1.55 | −72.656 | −69.290 | −3.365 | yes |
| Br 42 | −1.54 | −71.605 | −68.243 | −3.362 | yes |
| Br 43 | −1.48 | −72.129 | −68.761 | −3.368 | yes |
| Br 44 | −1.47 | −72.339 | −68.964 | −3.375 | yes |
| Br 45 | −1.44 | −72.910 | −69.522 | −3.388 | yes |
| Br 46 | −1.23 | −73.267 | −69.863 | −3.405 | yes |
| Br 47 | 1.23 | −73.158 | −69.768 | −3.391 | yes |
| Br 48 | 1.34 | −73.229 | −69.808 | −3.421 | yes |
| Br 49 | 1.46 | −71.904 | −68.509 | −3.395 | yes |
| Br 50 | 1.47 | −72.703 | −69.332 | −3.371 | yes |
| Br 51 | 1.50 | −72.541 | −69.163 | −3.378 | yes |
| Br 52 | 1.52 | −72.837 | −69.466 | −3.371 | yes |
| Br 53 | 1.52 | −72.604 | −69.215 | −3.389 | yes |
| Br 54 | 1.54 | −71.922 | −68.542 | −3.381 | yes |
| Br 55 | 1.55 | −72.907 | −69.511 | −3.396 | yes |
| Br 56 | 1.56 | −72.679 | −69.277 | −3.402 | yes |
| Br 57 | 1.59 | −72.883 | −69.527 | −3.356 | yes |
| Br 58 | 1.60 | −72.654 | −69.260 | −3.395 | yes |
| Br 59 | 1.60 | −72.582 | −69.218 | −3.364 | yes |
| Br 60 | 1.62 | −72.613 | −69.224 | −3.389 | yes |
| Br 61 | 1.63 | −72.678 | −69.304 | −3.374 | yes |
| Br 62 | 1.65 | −72.368 | −68.977 | −3.390 | yes |
| Br 63 | 1.66 | −72.544 | −69.165 | −3.379 | yes |
| Br 64 | 1.67 | −72.392 | −69.000 | −3.392 | yes |
| Br 65 | 1.67 | −72.659 | −69.243 | −3.417 | yes |
| Br 66 | 1.68 | −72.922 | −69.537 | −3.385 | yes |
| Br 67 | 1.69 | −73.064 | −69.672 | −3.393 | yes |
| Y 101 | 3.08 | −47.630 | −44.217 | −3.414 |  |
| Y 102 | 3.09 | −47.751 | −44.361 | −3.390 |  |
| Au 119 | 3.10 | −101.393 | −97.990 | −3.403 |  |
| K 3 | 3.12 | −88.059 | −84.650 | −3.408 |  |
| Y 103 | 3.12 | −48.003 | −44.629 | −3.374 |  |
| Ag 115 | 3.13 | −100.549 | −97.156 | −3.393 |  |
| Y 104 | 3.14 | −47.854 | −44.502 | −3.353 |  |
| Y 105 | 3.17 | −47.942 | −44.523 | −3.420 |  |
| Y 106 | 3.19 | −47.332 | −43.941 | −3.390 |  |
| Y 109 | 3.20 | −47.909 | −44.570 | −3.339 |  |
| Y 107 | 3.20 | −47.818 | −44.434 | −3.384 |  |
| Y 110 | 3.22 | −47.992 | −44.582 | −3.410 |  |
| Y 108 | 3.22 | −47.681 | −44.306 | −3.375 |  |
| Y 111 | 3.23 | −47.837 | −44.452 | −3.385 |  |
| Ag 116 | 3.23 | −100.988 | −97.589 | −3.399 |  |
| Y 112 | 3.24 | −47.768 | −44.382 | −3.386 |  |
| Au 120 | 3.26 | −101.837 | −98.419 | −3.418 |  |
| K 4 | 3.57 | −88.217 | −84.812 | −3.405 |  |
| Br 68 | 4.63 | −72.655 | −69.271 | −3.384 |  |
| Br 69 | 4.65 | −72.391 | −69.010 | −3.381 |  |
| Br 71 | 4.66 | −72.534 | −69.195 | −3.340 |  |
| Br 70 | 4.68 | −72.669 | −69.324 | −3.345 |  |
| Br 73 | 4.70 | −72.645 | −69.297 | −3.348 |  |
| Br 72 | 4.71 | −72.670 | −69.283 | −3.388 |  |
| Br 75 | 4.74 | −72.576 | −69.205 | −3.371 |  |
| Br 77 | 4.75 | −72.508 | −69.104 | −3.404 |  |
| Br 74 | 4.75 | −72.712 | −69.339 | −3.373 |  |
| Br 78 | 4.76 | −72.839 | −69.473 | −3.366 |  |
| Br 80 | 4.77 | −72.789 | −69.429 | −3.360 |  |
| Br 76 | 4.78 | −72.834 | −69.536 | −3.297 |  |
| Br 79 | 4.80 | −72.809 | −69.393 | −3.415 |  |
| Br 81 | 4.82 | −73.118 | −69.757 | −3.361 |  |
| Br 83 | 4.86 | −72.662 | −69.290 | −3.371 |  |
| Br 82 | 4.89 | −72.701 | −69.355 | −3.346 |  |
| Br 84 | 4.90 | −71.594 | −68.243 | −3.351 |  |
| Br 86 | 4.94 | −72.323 | −68.964 | −3.359 |  |
| Br 85 | 4.97 | −72.071 | −68.761 | −3.310 |  |
| Br 87 | 4.99 | −72.898 | −69.522 | −3.376 |  |
| Br 88 | 5.20 | −73.263 | −69.863 | −3.400 |  |

The 42 inner atoms' mean shift is −3.381 eV, with a scatter of 0.013 about a slope that, if it went on, would drop 0.02 eV from the middle to a side.

So the crystal's valence top lies at −0.094 + (−3.381) = −3.475 eV on the slab's zero. The ionisation energy is 3.324 − (−3.475) = 6.798 eV, as the mean of 6.81 below and 6.79 above. The electron affinity is that less the gap, 6.798 − 3.206 = 3.592 eV.

At each point of the relaxation the driver returned the mean vacuum level and the held cores' mean potential, in eV.

| Point | Vacuum | Cores | Difference |
| --- | --- | --- | --- |
| 1 | 3.324 | −72.651 | 75.975 |
| 2 | 3.324 | −72.651 | 75.975 |

For both energies the error in eV is 0.013 for the inner cores' scatter, 0.021 for the field inside and 0.000 for the last step of the relaxation, which combine as √(0.013² + 0.021² + 0.000²) = 0.025. The slab's highest filled level lies 0.03 eV below the crystal's valence top. Within the atoms' spheres it is 39% Au d, 39% Br p and 15% Ag d, with 80% on the 65% of the atoms that lie within 2.5 Å of the outermost. The slab's lowest empty level lies 0.01 eV above the crystal's conduction bottom. Within the atoms' spheres it is 40% Y d, 25% Br p and 12% Au d, with 84% on the 65% of the atoms that lie within 2.5 Å of the outermost.

These are the states per eV and atom near the edges, by slices of height in Å. Energies are in eV from the crystal's valence top.

| Energy | −5.2 to −3.1 | −3.1 to −1.0 | −1.0 to 1.0 | 1.0 to 3.1 | 3.1 to 5.2 |
| --- | --- | --- | --- | --- | --- |
| −2.43 | 1.059 | 0.967 | 0.968 | 0.975 | 1.014 |
| −2.23 | 0.961 | 0.894 | 0.891 | 0.951 | 0.931 |
| −2.03 | 1.067 | 1.006 | 0.980 | 1.070 | 1.030 |
| −1.83 | 1.397 | 1.300 | 1.318 | 1.351 | 1.345 |
| −1.63 | 1.282 | 1.260 | 1.324 | 1.223 | 1.288 |
| −1.43 | 1.041 | 1.082 | 1.185 | 1.054 | 1.146 |
| −1.23 | 1.151 | 1.196 | 1.363 | 1.113 | 1.179 |
| −1.03 | 0.918 | 0.832 | 1.058 | 0.910 | 0.787 |
| −0.83 | 0.587 | 0.502 | 0.656 | 0.572 | 0.439 |
| −0.63 | 0.291 | 0.409 | 0.442 | 0.278 | 0.409 |
| −0.43 | 0.204 | 0.239 | 0.247 | 0.228 | 0.230 |
| −0.23 | 0.156 | 0.150 | 0.116 | 0.174 | 0.151 |
| −0.03 | 0.197 | 0.190 | 0.113 | 0.181 | 0.155 |
| 0.17 | 0.016 | 0.015 | 0.010 | 0.016 | 0.013 |
| 0.37 | 0.000 | 0.000 | 0.000 | 0.000 | 0.000 |
| 0.57 | 0.000 | 0.000 | 0.000 | 0.000 | 0.000 |
| 0.77 | 0.000 | 0.000 | 0.000 | 0.000 | 0.000 |
| 0.97 | 0.000 | 0.000 | 0.000 | 0.000 | 0.000 |
| 1.77 | 0.000 | 0.000 | 0.000 | 0.000 | 0.000 |
| 1.97 | 0.000 | 0.000 | 0.000 | 0.000 | 0.000 |
| 2.17 | 0.000 | 0.000 | 0.000 | 0.000 | 0.000 |
| 2.37 | 0.000 | 0.000 | 0.000 | 0.000 | 0.000 |
| 2.57 | 0.000 | 0.000 | 0.000 | 0.000 | 0.000 |
| 2.77 | 0.000 | 0.000 | 0.000 | 0.000 | 0.000 |
| 2.97 | 0.002 | 0.002 | 0.002 | 0.004 | 0.004 |
| 3.17 | 0.076 | 0.077 | 0.050 | 0.092 | 0.091 |
| 3.37 | 0.283 | 0.282 | 0.092 | 0.311 | 0.280 |
| 3.57 | 0.574 | 0.580 | 0.134 | 0.629 | 0.556 |
| 3.77 | 0.611 | 0.620 | 0.141 | 0.666 | 0.592 |
| 3.97 | 0.591 | 0.599 | 0.135 | 0.658 | 0.584 |
| 4.17 | 0.664 | 0.672 | 0.117 | 0.713 | 0.629 |
| 4.37 | 0.759 | 0.763 | 0.119 | 0.825 | 0.722 |
| 4.57 | 0.708 | 0.710 | 0.105 | 0.791 | 0.688 |
| 4.77 | 0.526 | 0.527 | 0.091 | 0.547 | 0.478 |
| 4.97 | 0.189 | 0.190 | 0.064 | 0.187 | 0.166 |
| 5.17 | 0.048 | 0.049 | 0.020 | 0.037 | 0.033 |
| 5.37 | 0.181 | 0.189 | 0.061 | 0.223 | 0.196 |
| 5.57 | 0.583 | 0.600 | 0.182 | 0.647 | 0.579 |

Over the lowest such faces of the orderings F2-1 and F2-2, which stand for 100% of the weight at 300 K, the ionisation energy averages 6.72 eV with a spread of 0.05, and the affinity 3.57 eV with a spread of 0.02. The weighted means are (0.684 × 6.680 + 0.316 × 6.798)/1.000 = 6.717 and (0.684 × 3.556 + 0.316 × 3.592)/1.000 = 3.567 eV.

### Wall times

VASP, r²SCAN+rVV10: the crystal of 60 atoms on a 2×2×2 mesh took 58 minutes on a machine with 16 CPU cores.

### Result

On (1 −1 1), the lowest of the faces that give band edges in DFT, the ionisation energy is 6.68 ± 0.02 eV and the electron affinity 3.56 ± 0.02 eV in r²SCAN+rVV10, with a gap of 3.12 eV. These are the means of its two unlike sides. The error in eV is 0.016 for the inner cores' scatter, 0.016 for the field inside, 0.002 for the last step of the relaxation and 0.000 for the mesh, which combine as √(0.016² + 0.016² + 0.002² + 0.000²) = 0.023, and leaves out the functional's own.

By the Schottky–Mott rule, which ignores the interface's own states, the barrier for electrons from Al is 0.59 eV, and that for holes from Pt is 0.85 eV. Water's redox levels weren't simulated, so nothing is claimed about splitting it.

### Limits

The faces are clean and in vacuum. Water, adsorbates or another termination add dipoles, which would move these levels. Spin–orbit coupling is left out, and would move an edge that lies on a heavy element. (010) gives no band edges, since its two sides differ, and its middle holds a field of about 0.06 V/Å, in a slab 12 Å thick. (001) gives no band edges, since its two sides differ, and its middle holds a field of about 0.07 V/Å, in a slab 15 Å thick. There is no hybrid correction, since its run on the slab didn't finish, so the gap is probably too narrow and the ionisation energy too small.

## Adsorption of small molecules on KY₆AgAuBr₂₁, polymorph F2

### Set-up

The slabs are cut from F2-1, the ordering of polymorph F2 that stands for the most weight at 300 K, 68%. Its indices are those of the surface energies.

The adsorption energy is E = E_both − E_slab − E_molecule, which is negative where the molecule binds. It bears on how the crystal takes to air, and on its use as a sensor or a catalyst.

The face is (001), on its best cut. It is the upper side of the (001) slab, whose other side differs and isn't searched. It is in a slab of 60 atoms whose surface cell is 10.93 by 12.22 Å at 75.7°, with one molecule in it. The sites are searched in PET-MAD, an open machine-learned potential trained on r²SCAN, with the D3 dispersion correction added. In each try the molecule is turned at random, lowered at a random place until it touches, and relaxed together with 15 of the slab's atoms. Those over 4 Å under the top are held. Water is also started split, as OH and H. A molecule counts as split if its own bonds have changed. After each try the molecule is taken away and the face relaxed again. If that lies over 0.05 eV under the clean face, the molecule has also set off a change of the face, and E_slab is the changed face's energy. A try doesn't count if it gains over 6 eV, if it only swaps an H with the slab, or if the molecule or a piece of it ends over 4.5 Å from the slab.

### The search

PET-MAD returned −267.2003 eV for the clean slab, and the following for the molecules alone.

| Molecule | Energy (eV) | Bonds (Å) |
| --- | --- | --- |
| H₂O | −15.3019 | O–H 0.96, O–H 0.96 |
| CO₂ | −24.7570 | C–O 1.16, C–O 1.16 |
| CO | −16.0395 | O–C 1.13 |
| NH₃ | −20.7768 | N–H 1.01, N–H 1.01, N–H 1.01 |

#### H₂O

The contacts are the shortest distance from each of the molecule's elements to the slab, and name the molecule's atom first. The height is its mean above the face's outermost atom.

| Started | Ended | Energy (eV) | E_slab (eV) | Adsorption energy (eV) | Its bonds (Å) | Closest contacts (Å) | Height (Å) | Face's largest move (Å) | Counts |
| --- | --- | --- | --- | --- | --- | --- | --- | --- | --- |
| split | whole | −283.9299 | −267.2003 | −1.428 | O–H 0.96, O–H 0.97 | O–Y 2.35, H–Br 2.86 | −1.46 | 0.33 | yes |
| split | whole | −283.9293 | −267.2003 | −1.427 | O–H 0.96, O–H 0.97 | O–Y 2.35, H–Br 2.85 | −1.45 | 0.36 | yes |
| whole | whole | −283.9280 | −267.2003 | −1.426 | O–H 0.97, O–H 0.97 | O–Y 2.35, H–Br 2.83 | −1.60 | 0.38 | yes |
| whole | whole | −283.6092 | −267.2003 | −1.107 | O–H 0.96, O–H 0.96 | O–Y 2.38, H–Y 2.91 | 0.55 | 0.30 | yes |
| whole | whole | −283.6059 | −267.2003 | −1.104 | O–H 0.96, O–H 0.96 | O–Y 2.38, H–Y 2.92 | 0.69 | 0.28 | yes |
| split | whole | −283.4874 | −267.2003 | −0.985 | O–H 0.97, O–H 0.98 | O–Y 2.34, H–Br 2.43 | −0.93 | 2.20 | yes |
| split | whole | −283.4394 | −267.2003 | −0.937 | O–H 0.96, O–H 0.97 | O–Y 2.33, H–Br 2.77 | −0.79 | 1.84 | yes |
| split | whole | −282.9457 | −267.2003 | −0.443 | O–H 0.96, O–H 0.96 | O–Ag 2.36, H–Br 2.76 | −0.17 | 0.38 | yes |
| whole | whole | −282.9253 | −267.2003 | −0.423 | O–H 0.96, O–H 0.97 | O–Ag 2.36, H–Br 2.38 | −0.04 | 0.87 | yes |
| whole | whole | −282.9035 | −267.2003 | −0.401 | O–H 0.96, O–H 0.96 | O–Ag 2.43, H–Ag 2.79 | 0.76 | 0.32 | yes |
| whole | whole | −282.8836 | −267.2003 | −0.381 | O–H 0.96, O–H 0.96 | O–Ag 2.36, H–Br 2.64 | 0.71 | 0.53 | yes |
| whole | whole | −282.8214 | −267.2003 | −0.319 | O–H 0.96, O–H 0.96 | H–Br 2.81, O–Br 3.44 | 0.42 | 0.20 | yes |
| split | whole | −282.8191 | −267.2003 | −0.317 | O–H 0.96, O–H 0.96 | H–Br 2.80, O–Br 3.46 | 0.36 | 0.24 | yes |
| whole | whole | −282.7803 | −267.2003 | −0.278 | O–H 0.96, O–H 0.96 | H–Br 2.69, O–Br 3.36 | 0.37 | 0.17 | yes |
| whole | whole | −282.7702 | −267.2003 | −0.268 | O–H 0.96, O–H 0.96 | H–Br 2.63, O–Br 3.54 | 0.90 | 0.23 | yes |
| whole | whole | −282.7641 | −267.2003 | −0.262 | O–H 0.96, O–H 0.96 | H–Br 2.64, O–Br 3.49 | 0.95 | 0.09 | yes |
| whole | whole | −282.7416 | −267.2003 | −0.239 | O–H 0.96, O–H 0.96 | H–Br 2.75, O–Br 3.63 | 1.69 | 0.13 | yes |
| whole | whole | −282.7016 | −267.2003 | −0.199 | O–H 0.96, O–H 0.96 | H–Br 2.73, O–Br 3.56 | 2.38 | 0.08 | yes |
| whole | whole | −282.6699 | −267.2003 | −0.168 | O–H 0.96, O–H 0.96 | H–Br 2.76, O–Br 3.66 | 1.46 | 0.10 | yes |
| whole | whole | −282.6223 | −267.2003 | −0.120 | O–H 0.96, O–H 0.96 | H–Br 2.87, O–Br 3.65 | 2.24 | 0.07 | yes |
| split | split | −282.2462 | −267.2003 | 0.256 | O–H 0.97 | H–Br 1.45, O–Y 1.99 | −1.85 | 0.69 | yes, though still falling |
| split | split | −282.1894 | −267.2003 | 0.313 | O–H 0.96 | H–Br 1.46, O–Y 2.24 | −2.32 | 1.81 | yes |
| split | split | −281.9699 | −267.2003 | 0.532 | O–H 0.96 | H–Br 1.43, O–Y 2.18 | −1.39 | 3.65 | yes, though still falling |
| split | split | −281.9080 | −267.2003 | 0.594 | O–H 0.96 | H–Br 1.43, O–Y 2.22 | −2.13 | 1.37 | yes |
| split | split | −281.5751 | −267.2003 | 0.927 | O–H 0.96 | H–Br 1.49, O–Y 1.98 | −0.63 | 0.91 | yes |
| split | split | −281.2815 | −267.2003 | 1.221 | O–H 0.95 | H–Br 1.46, O–Y 1.98 | −0.88 | 1.84 | yes |
| split | split | −279.0183 | −267.2003 | 3.484 | O–H 0.96 | H–Br 1.46, O–Ag 2.07 | −1.10 | 0.65 | yes, though still falling |
| split | split | −278.2389 | −267.2003 | 4.263 | O–H 0.99 | H–Br 1.46, O–Br 2.93 | −0.30 | 0.80 | yes, though still falling |

#### CO₂

| Started | Ended | Energy (eV) | E_slab (eV) | Adsorption energy (eV) | Its bonds (Å) | Closest contacts (Å) | Height (Å) | Face's largest move (Å) | Counts |
| --- | --- | --- | --- | --- | --- | --- | --- | --- | --- |
| whole | whole | −292.9167 | −267.2003 | −0.959 | C–O 1.15, C–O 1.17 | O–Y 2.46, C–Y 3.42 | −0.41 | 0.31 | yes |
| whole | whole | −292.9078 | −267.2003 | −0.950 | C–O 1.15, C–O 1.17 | O–Y 2.47, C–Y 3.39 | −0.44 | 0.32 | yes |
| whole | whole | −292.8852 | −267.2003 | −0.928 | C–O 1.15, C–O 1.17 | O–Y 2.47, C–Y 3.38 | −0.47 | 0.42 | yes, though still falling |
| whole | whole | −292.6694 | −267.2003 | −0.712 | C–O 1.15, C–O 1.17 | O–Y 2.51, C–Y 3.54 | 1.03 | 0.43 | yes |
| whole | whole | −292.3313 | −267.2003 | −0.374 | C–O 1.16, C–O 1.16 | O–Br 3.44, C–Br 3.58 | 1.67 | 0.17 | yes |
| whole | whole | −292.3147 | −267.2003 | −0.357 | C–O 1.16, C–O 1.16 | O–Br 3.52, C–Br 3.77 | 1.60 | 0.15 | yes |
| whole | whole | −292.3125 | −267.2003 | −0.355 | C–O 1.16, C–O 1.16 | O–Ag 3.60, C–Br 3.64 | 1.40 | 0.12 | yes |
| whole | whole | −292.3098 | −267.2003 | −0.352 | C–O 1.16, C–O 1.16 | O–Br 3.48, C–Br 3.49 | 1.49 | 0.12 | yes |
| whole | whole | −292.3090 | −267.2003 | −0.352 | C–O 1.16, C–O 1.16 | O–Ag 3.55, C–Br 3.68 | 1.54 | 0.14 | yes |
| whole | whole | −292.3021 | −267.2003 | −0.345 | C–O 1.16, C–O 1.16 | O–Ag 3.16, C–Br 3.53 | 1.60 | 0.08 | yes |
| whole | whole | −292.2858 | −267.2003 | −0.328 | C–O 1.16, C–O 1.16 | O–Br 3.71, C–Br 3.93 | 2.15 | 0.10 | yes |
| whole | whole | −292.2803 | −267.2003 | −0.323 | C–O 1.16, C–O 1.16 | C–Br 3.45, O–Br 3.57 | 2.41 | 0.10 | yes |
| whole | whole | −292.2584 | −267.2003 | −0.301 | C–O 1.16, C–O 1.16 | C–Br 3.46, O–Br 3.63 | 2.40 | 0.07 | yes |
| whole | whole | −292.2496 | −267.2003 | −0.292 | C–O 1.16, C–O 1.16 | O–Br 3.52, C–Br 4.38 | 2.46 | 0.10 | yes |

#### CO

| Started | Ended | Energy (eV) | E_slab (eV) | Adsorption energy (eV) | Its bonds (Å) | Closest contacts (Å) | Height (Å) | Face's largest move (Å) | Counts |
| --- | --- | --- | --- | --- | --- | --- | --- | --- | --- |
| whole | whole | −284.0135 | −267.2003 | −0.774 | O–C 1.12 | C–Y 2.63, O–Br 3.63 | −0.73 | 0.31 | yes |
| whole | whole | −283.8844 | −267.2003 | −0.645 | O–C 1.12 | C–Y 2.66, O–Y 3.77 | 1.23 | 0.34 | yes |
| whole | whole | −283.6737 | −267.2003 | −0.434 | O–C 1.12 | C–Ag 2.15, O–Ag 3.27 | 0.49 | 0.55 | yes |
| whole | whole | −283.6723 | −267.2003 | −0.432 | O–C 1.12 | C–Ag 2.14, O–Ag 3.27 | 0.46 | 0.54 | yes |
| whole | whole | −283.4949 | −267.2003 | −0.255 | O–C 1.13 | O–Br 3.50, C–Br 3.58 | 0.01 | 0.08 | yes, though still falling |
| whole | whole | −283.4411 | −267.2003 | −0.201 | O–C 1.13 | C–Br 3.60, O–Br 3.65 | 1.12 | 0.12 | yes |
| whole | whole | −283.4308 | −267.2003 | −0.191 | O–C 1.13 | O–Br 3.56, C–Br 3.64 | 1.46 | 0.08 | yes |
| whole | whole | −283.4289 | −267.2003 | −0.189 | O–C 1.13 | O–Br 3.50, C–Br 3.73 | 1.16 | 0.19 | yes |
| whole | whole | −283.4227 | −267.2003 | −0.183 | O–C 1.13 | C–Br 3.47, O–Br 3.66 | 0.84 | 0.15 | yes |
| whole | whole | −283.4194 | −267.2003 | −0.180 | O–C 1.13 | O–Ag 3.56, C–Br 3.85 | 1.68 | 0.09 | yes |
| whole | whole | −283.4000 | −267.2003 | −0.160 | O–C 1.13 | O–Br 3.58, C–Br 3.60 | 2.54 | 0.06 | yes |
| whole | whole | −283.3993 | −267.2003 | −0.160 | O–C 1.13 | C–Br 3.74, O–Br 4.01 | 1.62 | 0.18 | yes |
| whole | whole | −283.3761 | −267.2003 | −0.136 | O–C 1.13 | C–Br 3.57, O–Br 3.63 | 2.61 | 0.06 | yes |
| whole | whole | −283.3630 | −267.2003 | −0.123 | O–C 1.13 | C–Br 3.51, O–Br 3.73 | 2.46 | 0.03 | yes |

#### NH₃

| Started | Ended | Energy (eV) | E_slab (eV) | Adsorption energy (eV) | Its bonds (Å) | Closest contacts (Å) | Height (Å) | Face's largest move (Å) | Counts |
| --- | --- | --- | --- | --- | --- | --- | --- | --- | --- |
| whole | whole | −289.6339 | −267.2003 | −1.657 | N–H 1.01, N–H 1.02, N–H 1.02 | N–Y 2.45, H–Br 2.88 | −1.29 | 0.42 | yes |
| whole | whole | −289.3276 | −267.2003 | −1.351 | N–H 1.01, N–H 1.01, N–H 1.01 | N–Y 2.49, H–Y 2.97 | 0.72 | 0.34 | yes |
| whole | whole | −289.3238 | −267.2003 | −1.347 | N–H 1.01, N–H 1.01, N–H 1.01 | N–Y 2.50, H–Y 2.96 | 0.71 | 0.37 | yes |
| whole | whole | −288.7511 | −267.2003 | −0.774 | N–H 1.01, N–H 1.01, N–H 1.01 | N–Ag 2.24, H–Ag 2.74 | 0.75 | 1.46 | yes |
| whole | whole | −288.7368 | −267.2003 | −0.760 | N–H 1.01, N–H 1.01, N–H 1.01 | N–Ag 2.25, H–Ag 2.76 | 0.07 | 0.63 | yes |
| whole | whole | −288.6990 | −267.2003 | −0.722 | N–H 1.01, N–H 1.01, N–H 1.01 | N–Ag 2.26, H–Ag 2.77 | 0.72 | 0.90 | yes |
| whole | whole | −288.2857 | −267.2003 | −0.309 | N–H 1.01, N–H 1.01, N–H 1.01 | H–Br 3.19, N–Br 3.70 | 0.95 | 0.11 | yes |
| whole | whole | −288.2429 | −267.2003 | −0.266 | N–H 1.01, N–H 1.01, N–H 1.01 | H–Br 3.13, N–Br 3.55 | 1.35 | 0.12 | yes |
| whole | whole | −288.2197 | −267.2003 | −0.243 | N–H 1.01, N–H 1.01, N–H 1.01 | H–Br 3.45, N–Br 4.20 | 1.74 | 0.09 | yes |
| whole | whole | −288.2148 | −267.2003 | −0.238 | N–H 1.01, N–H 1.01, N–H 1.01 | H–Br 3.45, N–Br 4.05 | 0.85 | 0.10 | yes |
| whole | whole | −288.1788 | −267.2003 | −0.202 | N–H 1.01, N–H 1.01, N–H 1.01 | H–Br 2.98, N–Br 3.87 | 2.69 | 0.12 | yes |
| whole | whole | −288.1691 | −267.2003 | −0.192 | N–H 1.01, N–H 1.01, N–H 1.01 | H–Br 3.47, N–Br 4.05 | 2.70 | 0.14 | yes |
| whole | whole | −288.1669 | −267.2003 | −0.190 | N–H 1.01, N–H 1.01, N–H 1.01 | H–Br 2.98, N–Br 3.86 | 2.66 | 0.08 | yes |
| whole | whole | −288.1624 | −267.2003 | −0.185 | N–H 1.01, N–H 1.01, N–H 1.01 | H–Br 3.26, N–Br 3.97 | 2.11 | 0.13 | yes |

For the most strongly bound try, NH₃, E = −289.6339 − (−267.2003) − (−20.7768) = −1.657 eV. The whole search took 4 minutes on a machine with 60 CPU cores.

### The check in DFT

These lowest tries are run as they are in r²SCAN+rVV10, with a dipole correction, a 600 eV cutoff and a 2×2×1 mesh. Forces remain, since DFT relaxes nothing here and the held atoms never moved. For the clean slab VASP printed:

```
       N       E                     dE             d eps       ncg     rms          rms(c)
DAV:   1    -0.104943752580E+04   -0.10494E+04   -0.11210E+01  2985   0.940E+00    0.498E+00
DAV:   2    -0.104933245759E+04    0.10507E+00   -0.89838E-01  4470   0.351E+00    0.349E+00
DAV:   3    -0.104930337983E+04    0.29078E-01   -0.41834E-01  4230   0.260E+00    0.278E+00
DAV:   4    -0.104930302448E+04    0.35535E-03   -0.56256E-02  3915   0.676E-01    0.245E+00
DAV:   5    -0.104930047230E+04    0.25522E-02   -0.47691E-02  4335   0.185E+00    0.385E-01
DAV:   6    -0.104930006120E+04    0.41110E-03   -0.13226E-02  4215   0.590E-01    0.490E-01
DAV:   7    -0.104929861053E+04    0.14507E-02   -0.50909E-03  4260   0.572E-01    0.345E-01
DAV:   8    -0.104929906564E+04   -0.45511E-03   -0.24019E-03  3600   0.117E-01    0.105E-01
DAV:   9    -0.104929935313E+04   -0.28749E-03   -0.31267E-04  2895   0.161E-01    0.336E-02
DAV:  10    -0.104929956176E+04   -0.20864E-03   -0.33070E-04  2730   0.622E-02    0.331E-02
DAV:  11    -0.104929962469E+04   -0.62925E-04   -0.49749E-05  1800   0.645E-02    0.220E-02
DAV:  12    -0.104929976823E+04   -0.14354E-03   -0.51985E-05  1845   0.309E-02    0.314E-02
DAV:  13    -0.104929987210E+04   -0.10387E-03   -0.33732E-05  1815   0.457E-02    0.911E-03
DAV:  14    -0.104929997418E+04   -0.10208E-03   -0.42221E-05  1785   0.268E-02    0.173E-02
DAV:  15    -0.104930000206E+04   -0.27873E-04   -0.22232E-05  1755   0.323E-02
   1 F= -.10493000E+04 E0= -.10493000E+04  d E =-.426209E-55

  FREE ENERGIE OF THE ION-ELECTRON SYSTEM (eV)
  ---------------------------------------------------
  free  energy   TOTEN  =     -1049.30000206 eV

  energy  without entropy=    -1049.30000206  energy(sigma->0) =    -1049.30000206

 dipolmoment           0.000000      0.000000      0.800894 electrons x Angstroem
```

With NH₃:

```
       N       E                     dE             d eps       ncg     rms          rms(c)
DAV:   1    -0.107124150639E+04   -0.10712E+04   -0.10847E+01  3210   0.931E+00    0.494E+00
DAV:   2    -0.107113149624E+04    0.11001E+00   -0.83539E-01  4665   0.316E+00    0.344E+00
DAV:   3    -0.107110611198E+04    0.25384E-01   -0.37003E-01  4485   0.242E+00    0.269E+00
DAV:   4    -0.107110566360E+04    0.44838E-03   -0.53725E-02  4110   0.603E-01    0.244E+00
DAV:   5    -0.107110205172E+04    0.36119E-02   -0.45182E-02  4575   0.175E+00    0.390E-01
DAV:   6    -0.107110183493E+04    0.21679E-03   -0.13476E-02  4350   0.538E-01    0.518E-01
DAV:   7    -0.107110039310E+04    0.14418E-02   -0.46835E-03  4635   0.540E-01    0.396E-01
DAV:   8    -0.107110079530E+04   -0.40220E-03   -0.22932E-03  3765   0.109E-01    0.138E-01
DAV:   9    -0.107110107857E+04   -0.28327E-03   -0.23968E-04  2580   0.130E-01    0.318E-02
DAV:  10    -0.107110130663E+04   -0.22806E-03   -0.41402E-04  3285   0.825E-02    0.560E-02
DAV:  11    -0.107110133849E+04   -0.31866E-04   -0.70194E-05  2025   0.482E-02
   1 F= -.10711013E+04 E0= -.10711013E+04  d E =-.158278E-17

  FREE ENERGIE OF THE ION-ELECTRON SYSTEM (eV)
  ---------------------------------------------------
  free  energy   TOTEN  =     -1071.10133849 eV

  energy  without entropy=    -1071.10133849  energy(sigma->0) =    -1071.10133849

 dipolmoment           0.000000      0.000000      0.634470 electrons x Angstroem

 POSITION                                       TOTAL-FORCE (eV/Angst)
 -----------------------------------------------------------------------------------
      9.03243      1.19923     22.61047        -0.003701      0.096372      0.031381
      8.11208      0.60992     21.40155        -0.035969      0.031173     -0.071317
     11.35503     11.58403     22.75460        -0.075691     -0.076225      0.104312
      8.80522      0.35108     22.10024         0.135522     -0.064444     -0.058737
      3.63832      2.27417      8.75370        -0.039947      0.021688      0.028124
      1.71546      5.24871     12.00325        -0.022337      0.022939      0.061323
     12.40321      9.14350      7.69079        -0.009374     -0.012188      0.041741
      8.72325      1.10226      8.76542        -0.027038      0.001391     -0.030067
      4.94950      5.11648      7.74022        -0.002708     -0.001718     -0.019420
      6.87211      8.30653      9.18492        -0.023681      0.025793      0.061870
     11.59592      3.79889      9.43534         0.007233      0.014467     -0.014963
      1.52075      0.03361      9.64289         0.035669     -0.014115      0.058431
      8.78868     11.40877     10.31510         0.028217     -0.017633     -0.021204
     10.36860      8.00310     10.88341        -0.001614     -0.003202     -0.021784
      3.42666      7.76711     11.16216         0.014586     -0.017967     -0.029474
      4.62458      3.88034     11.41023        -0.018993     -0.006828     -0.008749
     12.62456     11.14204     12.06443        -0.015709     -0.060355     -0.014977
      8.48502      3.10026     12.12067        -0.030774     -0.023541     -0.106748
      7.03478      6.57160     12.47544        -0.028425     -0.000166     -0.025924
      5.69296     10.29800     12.92669         0.011100     -0.022098     -0.073258
      0.91543      2.31230     13.23515         0.184767     -0.047778      0.043037
      9.19726      9.73280     14.06851         0.041971     -0.048205     -0.084991
     10.35307      6.04570     14.07080         0.018097     -0.034221     -0.027286
      4.85646      1.46969     14.48336        -0.050039     -0.056566     -0.071479
      3.34962      5.26196     14.92176         0.049563      0.019709     -0.157399
     12.77647      8.98583     15.30599         0.003185      0.003953     -0.007824
      8.73294      0.90972     15.60267         0.044301      0.027520     -0.045255
      7.27053      4.41939     15.72947         0.019313      0.010003     -0.067599
      1.62380      0.36862     16.20212         0.095284     -0.006171     -0.175454
      6.50874      8.18111     16.36527         0.057568     -0.024892     -0.046003
     11.18566      3.81289     16.94336        -0.023226      0.033130     -0.156481
      9.95314      7.55224     17.54011         0.016062     -0.074115      0.048386
      8.56881     11.27176     17.63744        -0.080407     -0.024426     -0.121595
      4.20097      3.14034     18.02794        -0.058885     -0.064776     -0.041208
      2.51775      6.74733     18.65252         0.056110     -0.039377      0.053808
     11.96354     10.47883     19.06958         0.223036      0.104539     -0.044880
      7.72174      2.35128     19.14514         0.002047      0.064899     -0.040913
      6.26308      5.96423     19.53531        -0.072967     -0.074067     -0.088918
      5.00236      9.50388     20.18564         0.060590     -0.037790     -0.012055
      0.52658      1.60637     19.88119         0.044416      0.019607     -0.029139
     10.35525      5.61526     21.20841         0.040968     -0.016648     -0.021846
      8.87316      9.01188     20.94957        -0.024718     -0.017185     -0.046464
      5.01294      0.82700     21.42348        -0.102203     -0.018685     -0.011420
      3.21568      4.41587     21.78057        -0.058106     -0.088860      0.012288
     12.77382      8.68740     22.25258         0.025374      0.038021     -0.045571
      1.15043      0.02720     23.45899         0.042156      0.053900     -0.049922
      7.26688      3.92330     22.61008        -0.030995      0.033929     -0.042010
      6.21287      7.64652     23.50881         0.007912      0.029790     -0.011893
     11.39970     10.35987      9.74863        -0.051102      0.062894      0.035737
      5.35492      6.15614     10.14125         0.035778      0.076434      0.138287
     10.59898      1.64925     10.77372         0.027158      0.099004      0.016255
      7.92116      9.13348     11.67071        -0.038198      0.004094      0.073754
      9.61702      3.36238     14.66003        -0.006338      0.014881      0.112419
      6.96612     10.82817     15.42017        -0.078810      0.058826      0.217401
     12.14172      6.36366     16.26219        -0.133094      0.063774      0.220818
      6.39172      1.96758     16.76992        -0.069851      0.027437      0.272211
     11.28851      7.97302     20.02550        -0.051918     -0.001329      0.067926
      5.38546      3.36243     20.58044         0.125344      0.045584      0.034453
      2.91563     11.15676     21.17218        -0.141372     -0.017394      0.112548
      7.73296      6.56138     21.70958         0.053142     -0.051739      0.119136
      4.63885      7.29111     13.68385        -0.060147      0.028359      0.001667
      2.45864      1.79946     21.84837         0.014288     -0.037854     -0.020816
      4.15704      8.72338     16.03200        -0.002200      0.026357      0.018405
      4.80348     10.81731     18.17086        -0.050220     -0.057912     -0.020678
 -----------------------------------------------------------------------------------
    total drift:                               -0.011315      0.012430     -0.005420
```

For NH₃ alone:

```
  FREE ENERGIE OF THE ION-ELECTRON SYSTEM (eV)
  ---------------------------------------------------
  free  energy   TOTEN  =       -20.19720939 eV

  energy  without entropy=      -20.19720939  energy(sigma->0) =      -20.19720939
```

So E = −1071.1013 − (−1049.3000) − (−20.1972) = −1.604 eV, against PET-MAD's −1.657. The largest force on the molecule's atoms is 0.16 eV/Å.

With H₂O:

```
       N       E                     dE             d eps       ncg     rms          rms(c)
DAV:   1    -0.106587546961E+04   -0.10659E+04   -0.10937E+01  3195   0.931E+00    0.495E+00
DAV:   2    -0.106576327431E+04    0.11220E+00   -0.86496E-01  4605   0.341E+00    0.353E+00
DAV:   3    -0.106573780742E+04    0.25467E-01   -0.39907E-01  4410   0.267E+00    0.272E+00
DAV:   4    -0.106573691647E+04    0.89095E-03   -0.62250E-02  3930   0.705E-01    0.242E+00
DAV:   5    -0.106573298851E+04    0.39280E-02   -0.50866E-02  4665   0.183E+00    0.365E-01
DAV:   6    -0.106573288150E+04    0.10701E-03   -0.14469E-02  4245   0.558E-01    0.472E-01
DAV:   7    -0.106573155500E+04    0.13265E-02   -0.44510E-03  4695   0.531E-01    0.359E-01
DAV:   8    -0.106573195055E+04   -0.39555E-03   -0.22154E-03  3900   0.105E-01    0.111E-01
DAV:   9    -0.106573220109E+04   -0.25053E-03   -0.20285E-04  2550   0.121E-01    0.364E-02
DAV:  10    -0.106573243827E+04   -0.23718E-03   -0.41080E-04  3270   0.741E-02    0.482E-02
DAV:  11    -0.106573247155E+04   -0.33286E-04   -0.42315E-05  1845   0.454E-02
   1 F= -.10657325E+04 E0= -.10657325E+04  d E =-.896456E-24

  FREE ENERGIE OF THE ION-ELECTRON SYSTEM (eV)
  ---------------------------------------------------
  free  energy   TOTEN  =     -1065.73247155 eV

  energy  without entropy=    -1065.73247155  energy(sigma->0) =    -1065.73247155

 dipolmoment           0.000000      0.000000      0.661253 electrons x Angstroem

 POSITION                                       TOTAL-FORCE (eV/Angst)
 -----------------------------------------------------------------------------------
      8.78662      0.94874     22.71902        -0.025522      0.060577      0.043570
      7.91378      0.37769     21.56546        -0.043843      0.011930     -0.031966
      8.79020      0.33584     21.97603         0.090020     -0.059143     -0.020315
      3.63832      2.27417      8.75370        -0.039943      0.020881      0.028153
      1.71546      5.24871     12.00325        -0.022190      0.022952      0.061703
     12.40321      9.14350      7.69079        -0.009518     -0.012374      0.041323
      8.72325      1.10226      8.76542        -0.027254      0.001405     -0.030694
      4.94950      5.11648      7.74022        -0.003000     -0.002012     -0.019838
      6.87211      8.30653      9.18492        -0.023873      0.025562      0.061208
     11.59592      3.79889      9.43534         0.007143      0.014376     -0.015151
      1.52075      0.03361      9.64289         0.035345     -0.014246      0.058100
      8.78868     11.40877     10.31510         0.028194     -0.017714     -0.021729
     10.36860      8.00310     10.88341        -0.001492     -0.003411     -0.022220
      3.42666      7.76711     11.16216         0.014334     -0.017948     -0.030454
      4.62458      3.88034     11.41023        -0.019185     -0.007039     -0.009011
     12.62456     11.14204     12.06443        -0.015803     -0.060574     -0.014913
      8.48502      3.10026     12.12067        -0.031267     -0.023753     -0.106145
      7.03478      6.57160     12.47544        -0.028998     -0.000626     -0.026394
      5.69296     10.29800     12.92669         0.012331     -0.023536     -0.074541
      0.91543      2.31230     13.23515         0.183623     -0.047569      0.043461
      9.19726      9.73280     14.06851         0.043587     -0.048575     -0.084808
     10.35307      6.04570     14.07080         0.017940     -0.035728     -0.028262
      4.85646      1.46969     14.48336        -0.047197     -0.054604     -0.070216
      3.34962      5.26196     14.92176         0.049118      0.017705     -0.157698
     12.77647      8.98583     15.30599         0.000063      0.003578     -0.008021
      8.73294      0.90972     15.60267         0.042822      0.024942     -0.043494
      7.27053      4.41939     15.72947         0.018395      0.009386     -0.068153
      1.62380      0.36862     16.20212         0.118003     -0.034558     -0.219370
      6.50874      8.18111     16.36527         0.064206     -0.033318     -0.046221
     11.18566      3.81289     16.94336        -0.024972      0.031114     -0.152465
      9.95314      7.55224     17.54011         0.036307     -0.079249      0.046686
      8.56881     11.27176     17.63744        -0.075140     -0.020352     -0.113111
      4.20097      3.14034     18.02794        -0.042779     -0.072232     -0.006971
      2.51775      6.74733     18.65252         0.066761     -0.042914      0.050307
     11.96354     10.47883     19.06958         0.164178      0.142852     -0.049737
      7.72174      2.35128     19.14514         0.041914      0.053479     -0.037125
      6.26308      5.96423     19.53531        -0.053458     -0.039730     -0.035047
      4.97849      9.55313     20.23010         0.032490     -0.005830     -0.024373
      0.65254      1.55655     19.83995        -0.008497      0.014223     -0.026793
     10.35752      5.61741     21.22506         0.029685     -0.032499     -0.009073
      8.86901      9.01344     20.90984        -0.011582     -0.001459     -0.030246
      5.09099      0.83236     21.47676        -0.064750     -0.029558     -0.004262
      3.22410      4.38347     21.78750        -0.051715     -0.057352     -0.004056
     12.81086      8.66355     22.22610         0.007869      0.046476     -0.036257
      0.98421      0.15690     23.48612         0.024310      0.038696     -0.079648
      7.25046      3.95579     22.63926        -0.026692      0.006534     -0.064350
      6.29297      7.70698     23.54522         0.005044      0.008321     -0.000455
     11.39970     10.35987      9.74863        -0.051438      0.062544      0.035178
      5.35492      6.15614     10.14125         0.035770      0.076858      0.138035
     10.59898      1.64925     10.77372         0.027837      0.098866      0.015850
      7.92116      9.13348     11.67071        -0.039857      0.004418      0.073626
      9.61702      3.36238     14.66003        -0.004073      0.017788      0.109021
      6.96612     10.82817     15.42017        -0.107771      0.060259      0.221758
     12.14172      6.36366     16.26219        -0.139402      0.064905      0.215728
      6.39172      1.96758     16.76992        -0.069888      0.033976      0.259098
     11.28991      7.96250     20.03186        -0.038138     -0.001675      0.048668
      5.40573      3.36962     20.57602         0.114282      0.052831      0.036883
     13.78337     11.18214     21.17499        -0.071848     -0.033157      0.112676
      7.73957      6.57795     21.71612         0.043478     -0.055817      0.086815
      4.63885      7.29111     13.68385        -0.060262      0.029568      0.002625
      2.50484      1.77082     21.88852        -0.023905     -0.051200     -0.022685
      4.15704      8.72338     16.03200         0.001872      0.037067      0.027330
      4.80348     10.81731     18.17086        -0.051672     -0.074315      0.028466
 -----------------------------------------------------------------------------------
    total drift:                               -0.001730      0.021356      0.015131
```

For H₂O alone:

```
  FREE ENERGIE OF THE ION-ELECTRON SYSTEM (eV)
  ---------------------------------------------------
  free  energy   TOTEN  =       -15.06444121 eV

  energy  without entropy=      -15.06444121  energy(sigma->0) =      -15.06444121
```

So E = −1065.7325 − (−1049.3000) − (−15.0644) = −1.368 eV, against PET-MAD's −1.428. The largest force on the molecule's atoms is 0.11 eV/Å.

With CO₂:

```
       N       E                     dE             d eps       ncg     rms          rms(c)
DAV:   1    -0.107531021642E+04   -0.10753E+04   -0.11281E+01  3210   0.976E+00    0.504E+00
DAV:   2    -0.107521046791E+04    0.99749E-01   -0.92964E-01  4545   0.337E+00    0.344E+00
DAV:   3    -0.107518417971E+04    0.26288E-01   -0.39921E-01  4530   0.227E+00    0.269E+00
DAV:   4    -0.107518341756E+04    0.76215E-03   -0.51085E-02  4110   0.607E-01    0.247E+00
DAV:   5    -0.107517996956E+04    0.34480E-02   -0.39663E-02  4635   0.154E+00    0.368E-01
DAV:   6    -0.107517958591E+04    0.38364E-03   -0.11083E-02  4335   0.514E-01    0.524E-01
DAV:   7    -0.107517838670E+04    0.11992E-02   -0.42557E-03  4590   0.464E-01    0.405E-01
DAV:   8    -0.107517873754E+04   -0.35084E-03   -0.18124E-03  3885   0.104E-01    0.162E-01
DAV:   9    -0.107517901990E+04   -0.28236E-03   -0.27782E-04  2835   0.140E-01    0.354E-02
DAV:  10    -0.107517924551E+04   -0.22561E-03   -0.49433E-04  3300   0.882E-02    0.641E-02
DAV:  11    -0.107517927207E+04   -0.26568E-04   -0.66906E-05  2055   0.576E-02
   1 F= -.10751793E+04 E0= -.10751793E+04  d E =-.947362E-41

  FREE ENERGIE OF THE ION-ELECTRON SYSTEM (eV)
  ---------------------------------------------------
  free  energy   TOTEN  =     -1075.17927207 eV

  energy  without entropy=    -1075.17927207  energy(sigma->0) =    -1075.17927207

 dipolmoment           0.000000      0.000000      0.716574 electrons x Angstroem

 POSITION                                       TOTAL-FORCE (eV/Angst)
 -----------------------------------------------------------------------------------
      8.26657      0.34217     23.10655         0.035285     -0.011331     -0.085197
      7.73949      0.38860     24.12204        -0.185316      0.042126      0.304871
      8.80257      0.29312     22.06647         0.119685     -0.027203     -0.212749
      3.63832      2.27417      8.75370        -0.039103      0.021772      0.029490
      1.71546      5.24871     12.00325        -0.021783      0.022723      0.062783
     12.40321      9.14350      7.69079        -0.009169     -0.012574      0.041988
      8.72325      1.10226      8.76542        -0.027132      0.000911     -0.029880
      4.94950      5.11648      7.74022        -0.002959     -0.002105     -0.018852
      6.87211      8.30653      9.18492        -0.023482      0.026088      0.062506
     11.59592      3.79889      9.43534         0.008096      0.013930     -0.013918
      1.52075      0.03361      9.64289         0.036269     -0.014412      0.058668
      8.78868     11.40877     10.31510         0.028207     -0.018053     -0.020714
     10.36860      8.00310     10.88341        -0.001772     -0.003506     -0.021053
      3.42666      7.76711     11.16216         0.014005     -0.017615     -0.028486
      4.62458      3.88034     11.41023        -0.019010     -0.005577     -0.009418
     12.62456     11.14204     12.06443        -0.015732     -0.061045     -0.014966
      8.48502      3.10026     12.12067        -0.029114     -0.024060     -0.109453
      7.03478      6.57160     12.47544        -0.028366      0.000180     -0.025195
      5.69296     10.29800     12.92669         0.008363     -0.023683     -0.071751
      0.91543      2.31230     13.23515         0.187513     -0.048820      0.042822
      9.19726      9.73280     14.06851         0.040782     -0.049402     -0.083799
     10.35307      6.04570     14.07080         0.020958     -0.030492     -0.026152
      4.85646      1.46969     14.48336        -0.064517     -0.067676     -0.084702
      3.34962      5.26196     14.92176         0.049579      0.025480     -0.158042
     12.77647      8.98583     15.30599         0.004026      0.009002     -0.006842
      8.73294      0.90972     15.60267         0.055168      0.024539     -0.055361
      7.27053      4.41939     15.72947         0.027698      0.016444     -0.082714
      1.62380      0.36862     16.20212         0.086905     -0.017318     -0.175651
      6.50874      8.18111     16.36527         0.050236     -0.021256     -0.037204
     11.18566      3.81289     16.94336        -0.020257      0.037064     -0.154795
      9.95314      7.55224     17.54011        -0.001515     -0.076548      0.019881
      8.56881     11.27176     17.63744        -0.095413     -0.043770     -0.129839
      4.20097      3.14034     18.02794        -0.067845     -0.065048     -0.069052
      2.51775      6.74733     18.65252         0.040348     -0.027241      0.065144
     11.96354     10.47883     19.06958         0.204724      0.106268     -0.056571
      7.72174      2.35128     19.14514        -0.019493      0.030878     -0.091555
      6.26308      5.96423     19.53531        -0.049772     -0.078755     -0.022139
      5.02278      9.52569     20.20476         0.046317     -0.036680     -0.015697
      0.54303      1.59041     19.87089        -0.014069      0.004625     -0.047901
     10.37384      5.60956     21.22679         0.043292     -0.020456     -0.026152
      8.86026      8.98657     20.93566        -0.027677      0.004737     -0.041347
      4.95830      0.80328     21.38513        -0.041497     -0.059884      0.015380
      3.22498      4.38910     21.78479        -0.067174     -0.055085      0.001949
     12.76247      8.70767     22.24556         0.036345      0.057211     -0.050761
      1.03095      0.03624     23.45190         0.018835      0.034088     -0.055782
      7.25878      3.90446     22.61384        -0.016190     -0.003291     -0.009961
      6.23514      7.65418     23.50887         0.019948      0.022903     -0.020309
     11.39970     10.35987      9.74863        -0.051029      0.063733      0.036039
      5.35492      6.15614     10.14125         0.036056      0.074100      0.138250
     10.59898      1.64925     10.77372         0.025840      0.100521      0.017043
      7.92116      9.13348     11.67071        -0.036828      0.003124      0.071843
      9.61702      3.36238     14.66003        -0.024272      0.012085      0.122737
      6.96612     10.82817     15.42017        -0.044778      0.070017      0.202607
     12.14172      6.36366     16.26219        -0.118519      0.046354      0.218667
      6.39172      1.96758     16.76992        -0.035290      0.061258      0.355134
     11.27093      7.96463     20.02142        -0.009274      0.001980      0.091324
      5.39724      3.33753     20.57466         0.110476      0.053994      0.034858
      2.92927     11.12609     21.11507        -0.063734     -0.012748      0.100556
      7.74093      6.52581     21.72279         0.020657     -0.016202      0.074283
      4.63885      7.29111     13.68385        -0.060170      0.023740     -0.000699
      2.44390      1.78013     21.87102         0.000471     -0.032752     -0.024656
      4.15704      8.72338     16.03200        -0.001981      0.020254      0.015975
      4.80348     10.81731     18.17086        -0.041849     -0.047541      0.004517
 -----------------------------------------------------------------------------------
    total drift:                               -0.017097      0.021228     -0.018799
```

For CO₂ alone:

```
  FREE ENERGIE OF THE ION-ELECTRON SYSTEM (eV)
  ---------------------------------------------------
  free  energy   TOTEN  =       -25.19075556 eV

  energy  without entropy=      -25.19075556  energy(sigma->0) =      -25.19075556
```

So E = −1075.1793 − (−1049.3000) − (−25.1908) = −0.689 eV, against PET-MAD's −0.959. The largest force on the molecule's atoms is 0.36 eV/Å.

With H₂O, split:

```
       N       E                     dE             d eps       ncg     rms          rms(c)
DAV:   1    -0.106419808937E+04   -0.10642E+04   -0.10878E+01  3195   0.928E+00    0.485E+00
DAV:   2    -0.106408514747E+04    0.11294E+00   -0.88091E-01  4575   0.348E+00    0.347E+00
DAV:   3    -0.106405911451E+04    0.26033E-01   -0.39213E-01  4545   0.261E+00    0.273E+00
DAV:   4    -0.106405774328E+04    0.13712E-02   -0.60084E-02  4005   0.677E-01    0.242E+00
DAV:   5    -0.106405433682E+04    0.34065E-02   -0.45720E-02  4650   0.174E+00    0.343E-01
DAV:   6    -0.106405405041E+04    0.28641E-03   -0.12724E-02  4290   0.565E-01    0.434E-01
DAV:   7    -0.106405285893E+04    0.11915E-02   -0.43379E-03  4815   0.499E-01    0.390E-01
DAV:   8    -0.106405320557E+04   -0.34664E-03   -0.20455E-03  3825   0.113E-01    0.121E-01
DAV:   9    -0.106405349156E+04   -0.28599E-03   -0.34489E-04  3075   0.128E-01    0.525E-02
DAV:  10    -0.106405365101E+04   -0.15945E-03   -0.26349E-04  3060   0.673E-02    0.295E-02
DAV:  11    -0.106405377531E+04   -0.12429E-03   -0.11675E-04  2340   0.423E-02    0.174E-02
DAV:  12    -0.106405387072E+04   -0.95406E-04   -0.26425E-05  2055   0.306E-02    0.145E-02
DAV:  13    -0.106405397628E+04   -0.10556E-03   -0.23864E-05  1920   0.221E-02    0.178E-02
DAV:  14    -0.106405410647E+04   -0.13019E-03   -0.30769E-05  2130   0.405E-02    0.120E-02
DAV:  15    -0.106405419668E+04   -0.90209E-04   -0.35222E-05  2115   0.238E-02    0.944E-03
DAV:  16    -0.106405420513E+04   -0.84511E-05   -0.16870E-05  1755   0.233E-02
   1 F= -.10640542E+04 E0= -.10640542E+04  d E =-.222955E-65

  FREE ENERGIE OF THE ION-ELECTRON SYSTEM (eV)
  ---------------------------------------------------
  free  energy   TOTEN  =     -1064.05420513 eV

  energy  without entropy=    -1064.05420513  energy(sigma->0) =    -1064.05420513

 dipolmoment           0.000000      0.000000      0.827217 electrons x Angstroem

 POSITION                                       TOTAL-FORCE (eV/Angst)
 -----------------------------------------------------------------------------------
      8.39123      1.22262     22.16431         0.358676     -0.292602     -0.053992
     10.38629      2.11961     20.91754        -0.085628     -0.066174      0.052950
      9.17104      0.67866     21.98446        -0.479834      0.453595      0.017282
      3.63832      2.27417      8.75370        -0.039273      0.021473      0.030049
      1.71546      5.24871     12.00325        -0.019450      0.023781      0.062882
     12.40321      9.14350      7.69079        -0.008828     -0.012896      0.040606
      8.72325      1.10226      8.76542        -0.025294      0.002371     -0.030356
      4.94950      5.11648      7.74022        -0.001056     -0.001545     -0.021306
      6.87211      8.30653      9.18492        -0.023083      0.024416      0.059458
     11.59592      3.79889      9.43534         0.006894      0.013723     -0.013854
      1.52075      0.03361      9.64289         0.035646     -0.014378      0.059041
      8.78868     11.40877     10.31510         0.029103     -0.018448     -0.022151
     10.36860      8.00310     10.88341        -0.000865     -0.004468     -0.021827
      3.42666      7.76711     11.16216         0.015813     -0.019178     -0.028329
      4.62458      3.88034     11.41023        -0.017927     -0.007260     -0.008182
     12.62456     11.14204     12.06443        -0.014047     -0.059205     -0.014421
      8.48502      3.10026     12.12067        -0.026744     -0.024906     -0.100363
      7.03478      6.57160     12.47544        -0.029337     -0.001385     -0.025902
      5.69296     10.29800     12.92669         0.007220     -0.022223     -0.073340
      0.91543      2.31230     13.23515         0.185109     -0.047254      0.048088
      9.19726      9.73280     14.06851         0.039507     -0.049158     -0.088323
     10.35307      6.04570     14.07080         0.017135     -0.049374     -0.023084
      4.85646      1.46969     14.48336        -0.054891     -0.058218     -0.081820
      3.34962      5.26196     14.92176         0.051956      0.017020     -0.162640
     12.77647      8.98583     15.30599         0.008734      0.002070     -0.010438
      8.73294      0.90972     15.60267         0.057784      0.029675     -0.053296
      7.27053      4.41939     15.72947         0.032627      0.013741     -0.081424
      1.62380      0.36862     16.20212         0.079710     -0.012796     -0.135958
      6.50874      8.18111     16.36527         0.025634      0.004802     -0.024861
     11.18566      3.81289     16.94336        -0.024753      0.011958     -0.152370
      9.95314      7.55224     17.54011         0.016604     -0.093921      0.002444
      8.56881     11.27176     17.63744        -0.090611     -0.017320     -0.145031
      4.20097      3.14034     18.02794        -0.065909     -0.063442     -0.017768
      2.51775      6.74733     18.65252         0.009249     -0.021562      0.059306
     11.96354     10.47883     19.06958         0.341433      0.181781      0.082869
      7.72174      2.35128     19.14514         0.027574      0.063871     -0.137618
      6.26308      5.96423     19.53531        -0.036403      0.023399     -0.020826
      4.89214      9.67514     20.27537         0.035426     -0.032788     -0.043309
      0.55718      1.83963     20.02379         0.045189     -0.023679     -0.084743
     10.35239      5.61585     21.17221         0.036097      0.009705     -0.027082
      8.85083      9.01509     20.92016        -0.028580      0.031992     -0.048235
      5.09400      0.84147     21.41847        -0.041165     -0.021755     -0.028824
      3.20244      4.38872     21.77827        -0.047627     -0.077109      0.031557
     12.68277      8.61616     22.34799        -0.009562      0.056479     -0.072258
      4.39009     11.79390     23.49742         0.028770      0.026710      0.005834
      7.27641      3.94875     22.61137        -0.012327      0.004990     -0.027342
      6.23557      7.64576     23.54127         0.024805      0.035803     -0.029299
     11.39970     10.35987      9.74863        -0.051665      0.060508      0.035024
      5.35492      6.15614     10.14125         0.037816      0.077993      0.138692
     10.59898      1.64925     10.77372         0.024446      0.093878      0.012437
      7.92116      9.13348     11.67071        -0.035231      0.004504      0.077878
      9.61702      3.36238     14.66003        -0.051058      0.008548      0.076226
      6.96612     10.82817     15.42017        -0.028643      0.049881      0.238117
     12.14172      6.36366     16.26219        -0.108785      0.146969      0.283772
      6.39172      1.96758     16.76992        -0.049963      0.015551      0.327530
     11.27881      8.01717     20.02215        -0.031774     -0.128731      0.059892
      5.42065      3.37904     20.57982         0.064259     -0.017061      0.080736
     13.55736     11.16837     21.47583         0.055637     -0.164256      0.036635
      7.74396      6.58804     21.72278        -0.048281     -0.091798      0.048271
      4.63885      7.29111     13.68385        -0.059012      0.029973      0.005342
      2.74596      1.82219     22.36614         0.042620      0.023951     -0.059563
      4.15704      8.72338     16.03200         0.002372      0.008207      0.020696
      4.80348     10.81731     18.17086        -0.096238     -0.058430     -0.023481
 -----------------------------------------------------------------------------------
    total drift:                               -0.052012      0.061412     -0.035322
```

So E = −1064.0542 − (−1049.3000) − (−15.0644) = 0.310 eV, against PET-MAD's 0.256. The largest force on the molecule's atoms is 0.66 eV/Å.

### Result

| Molecule | PET-MAD (eV) | DFT at that geometry, where checked (eV) | Closest contacts (Å) |
| --- | --- | --- | --- |
| NH₃ | −1.66 | −1.60 | N–Y 2.45, H–Br 2.88 |
| H₂O | −1.43 | −1.37 | O–Y 2.35, H–Br 2.86 |
| CO₂ | −0.96 | −0.69 | O–Y 2.46, C–Y 3.42 |
| CO | −0.77 |  | C–Y 2.63, O–Br 3.63 |
| H₂O, split | 0.26 or lower | 0.31 | H–Br 1.45, O–Y 1.99 |

DFT differs from PET-MAD by +0.05, +0.06, +0.27 and +0.05 eV. The largest in size, 0.27 eV, is taken as PET-MAD's error bar for the molecules that were checked.

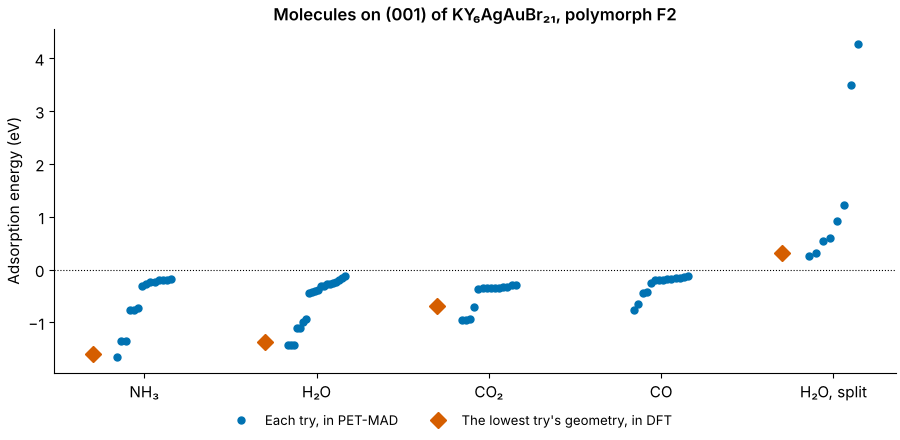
The adsorption energy at the end of each try that counts. Below zero the molecule is bound.

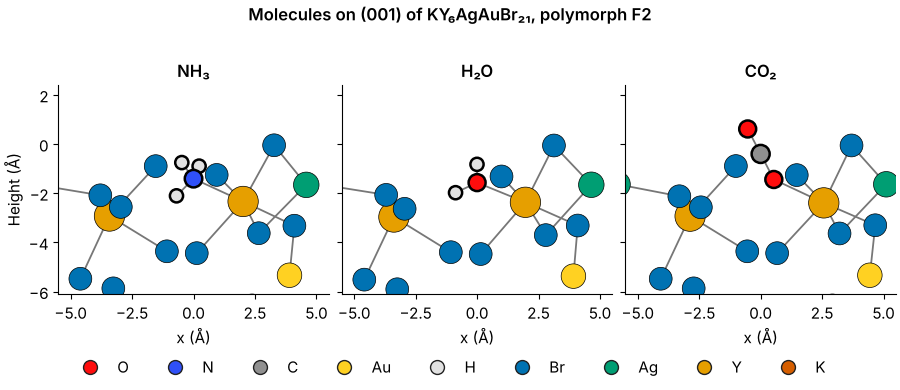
The geometries of the most strongly bound molecules in PET-MAD, seen along y, with a slice of the slab 7.2 Å deep. The molecule's atoms have heavy outlines and are drawn in front, and heights are from the face's outermost atom, which can lie outside the slice.

### Limits

These are static energies at 0 K for one molecule in each cell, with no zero-point energy or entropy. No barrier to splitting was calculated, and a search from random starts can miss the lowest site. Molecules with a spin, such as O₂, were left out, as PET-MAD has none. CO₂ was only started straight, and its lowest try stayed nearly so. Bent and bonded to the face, it might bind far more strongly. The lowest try of H₂O, split hadn't finished relaxing, so its energy is an upper bound in PET-MAD. Spin–orbit coupling is left out, though it is strong in Au.

## Optical transitions of the defects in polymorph F2 of KY₆AgAuBr₂₁

Light moves an electron faster than the atoms can follow. So a defect absorbs at its level's distance from a band plus the energy by which its new charge then relaxes, and emits at that distance less the relaxation of its old one. Each of those relaxation energies needs one charge calculated with the atoms where the other charge had left them.

The supercell of 60 atoms, the settings of VASP's r²SCAN+rVV10, the formation energy and the crystal's chemical potentials are those of the native point defects. There the perfect cell's energy was −1055.1113 eV, and HSE06's band edges gave E_v = −0.680 eV and a gap of 4.02 eV.

In such a cell the atoms screen the old charge q′, and only the electrons screen the new one, q. A unit charge's images cost 0.4644 eV with the electronic permittivity (as DFT gave it for the dielectric response, with principal values of 3.14, 3.49 and 3.52) and 0.2647 eV with the static one, so the relaxed atoms hold a charge p = −q′(1 − 0.2647/0.4644). After Gake, Kumagai, Freysoldt and Oba, the correction is then the old charge's own, less 0.4644(q′ + p)², plus 0.4644(q + p)², less (q + p)C + (q − q′)C′. C is the constant by which the sudden change of potential at the far atoms differs from a point charge's, and C′ is the old charge's such constant, from its table. That point charge is put on the atom with the largest share of the orbital, if that is over a quarter, and otherwise on the defect. A transition's error bar has those two constants' scatter and the two states' change with k. Levels in the gap were taken with common defects first. The list needn't be complete, and some of its defects may be rare.

### The Ag-on-K antisite (0/−1)

Among the native defects, the two relaxed states gave these values.

| State | E_defect − E_perfect (eV) | Far atoms' constant (V) | E_corr (eV) | E_f against the pure elements, at E_F = 0 (eV) |
|---|---|---|---|---|
| Ag-on-K antisite at 0 | −12.261 | 0.000 | 0.000 | 3.08 |
| Ag-on-K antisite at −1 | −9.935 | −0.262 | 0.003 | 6.08 |

At charge 0, with the atoms of charge −1, VASP ended with these iterations and levels, in eV.

```
       N       E                     dE             d eps       ncg     rms          rms(c)
...
DAV:   3    -0.106624860946E+04    0.22398E-01   -0.22319E-01   616   0.850E-01    0.222E+00
DAV:   4    -0.106625013341E+04   -0.15239E-02   -0.14934E-02   624   0.229E-01    0.208E+00
DAV:   5    -0.106624917533E+04    0.95808E-03   -0.40082E-03   536   0.128E-01    0.124E+00
DAV:   6    -0.106624810721E+04    0.10681E-02   -0.12285E-02   672   0.228E-01    0.491E-01
DAV:   7    -0.106624797139E+04    0.13582E-03   -0.23283E-03   552   0.847E-02    0.317E-01
DAV:   8    -0.106624797700E+04   -0.56099E-05   -0.20623E-04   312   0.324E-02
   1 F= -.10662480E+04 E0= -.10662480E+04  d E =-.337858E-18

  free  energy   TOTEN  =     -1066.24797700 eV
  energy  without entropy=    -1066.24797700  energy(sigma->0) =    -1066.24797700

 k-point     1 :       0.2300    0.3120    0.2500
  band No.  band energies     occupation
    239      -0.6396      2.00000
    240      -0.5857      2.00000
    241      -0.2767      2.00000
    242      -0.1343      2.00000
    243       0.0081      2.00000
    244       0.0385      2.00000
    245       0.8939      0.00000
    246       2.7113      0.00000
    247       3.2584      0.00000
    248       3.3837      0.00000
    249       3.4006      0.00000
    250       3.4574      0.00000
```

This single point took 3 min of wall time on 16 CPU cores. Its potentials at the atoms were these, and are compared with those of the old charge's relaxed cell. Its atoms are K 1, Br 2 to 43, Y 44 to 55, Ag 56 to 58 and Au 59 to 60.

```
       1 -15.4397       2 -69.0267       3 -68.9172       4 -70.1641       5 -68.5582
       6 -69.3444       7 -69.5016       8 -69.4648       9 -69.0661      10 -69.5816
      11 -69.3166      12 -69.0735      13 -69.3951      14 -69.2415      15 -69.2344
      16 -68.7808      17 -69.0629      18 -68.9531      19 -68.9128      20 -69.1525
      21 -69.3874      22 -69.4449      23 -69.2007      24 -69.4952      25 -69.1418
      26 -69.0533      27 -69.6375      28 -69.2559      29 -69.3626      30 -70.0675
      31 -70.5008      32 -69.1723      33 -69.7419      34 -69.1939      35 -69.5799
      36 -69.2462      37 -69.0309      38 -69.2800      39 -69.1264      40 -69.0512
      41 -69.2342      42 -69.3230      43 -69.4264      44 -44.3036      45 -44.5540
      46 -44.3594      47 -44.4510      48 -44.8055      49 -44.4501      50 -44.4895
      51 -44.3848      52 -44.1050      53 -44.2667      54 -44.4349      55 -44.6015
      56 -81.1672      57 -81.1633      58 -82.1342      59 -77.6262      60 -78.3720
```

Here p = 0.430, and C = 0.034 V with a scatter of 0.037 V, so the correction is 0.003 − 0.4644 × (−0.570)² + 0.4644 × (0.430)² − (0.430)(0.034) − (+1)(−0.262) = +0.185 eV. Charge 0 then relaxes by (−1066.2480 + (0.185)) − (−1067.3720 + (0.000)) = 1.31 eV.

At charge −1, with the atoms of charge 0, VASP ended with these iterations and levels, in eV.

```
       N       E                     dE             d eps       ncg     rms          rms(c)
...
DAV:  11    -0.106419077908E+04   -0.11122E-01   -0.11814E+00  1264   0.198E+00    0.252E+00
DAV:  12    -0.106419203750E+04   -0.12584E-02   -0.11221E-01  1208   0.727E-01    0.111E+00
DAV:  13    -0.106419280209E+04   -0.76460E-03   -0.16427E-02  1168   0.232E-01    0.570E-01
DAV:  14    -0.106419356156E+04   -0.75947E-03   -0.58700E-03  1344   0.186E-01    0.198E-01
DAV:  15    -0.106419383041E+04   -0.26885E-03   -0.26160E-03  1192   0.943E-02    0.121E-01
DAV:  16    -0.106419385463E+04   -0.24223E-04   -0.20598E-04   640   0.306E-02
   1 F= -.10641939E+04 E0= -.10641938E+04  d E =-.157516E-03  mag=     1.0000

  free  energy   TOTEN  =     -1064.19385463 eV
  energy  without entropy=    -1064.19369712  energy(sigma->0) =    -1064.19377588

 spin component 1
 k-point     1 :       0.2300    0.3120    0.2500
  band No.  band energies     occupation
    240      -0.4638      1.00000
    241      -0.2918      1.00000
    242      -0.2184      1.00000
    243      -0.1481      1.00000
    244      -0.0582      1.00000
    245       3.2124      0.99827
    246       3.2951      0.00173
    247       3.3457      0.00000
    248       3.3637      0.00000
    249       3.4296      0.00000
    250       3.4401      0.00000
    251       3.4606      0.00000
 spin component 2
 k-point     1 :       0.2300    0.3120    0.2500
  band No.  band energies     occupation
    239      -0.4836      1.00000
    240      -0.4542      1.00000
    241      -0.2895      1.00000
    242      -0.2170      1.00000
    243      -0.1447      1.00000
    244      -0.0305      1.00000
    245       3.3326      0.00000
    246       3.3754      0.00000
    247       3.4028      0.00000
    248       3.4468      0.00000
    249       3.4841      0.00000
    250       3.4939      0.00000
```

This single point took 3 min of wall time on 16 CPU cores. Its potentials at the atoms were these, and are compared with those of the old charge's relaxed cell. Its atoms are K 1, Br 2 to 43, Y 44 to 55, Ag 56 to 58 and Au 59 to 60.

```
       1 -15.5447       2 -68.8808       3 -69.1379       4 -69.6513       5 -68.7561
       6 -69.2937       7 -69.3901       8 -69.6544       9 -69.2948      10 -69.5572
      11 -69.2059      12 -69.2058      13 -69.5301      14 -69.3552      15 -69.3746
      16 -69.0128      17 -69.0959      18 -69.1653      19 -69.1336      20 -69.2129
      21 -69.4464      22 -69.3844      23 -69.2120      24 -69.3683      25 -69.2370
      26 -69.2543      27 -69.3876      28 -69.2681      29 -69.3473      30 -69.5376
      31 -69.7426      32 -69.0894      33 -69.5919      34 -69.2544      35 -69.6290
      36 -69.5265      37 -69.2362      38 -69.4486      39 -69.3020      40 -69.1898
      41 -69.3192      42 -69.3911      43 -69.3904      44 -44.3779      45 -44.2718
      46 -44.4770      47 -44.3864      48 -44.4150      49 -44.3332      50 -44.1877
      51 -44.2804      52 -44.3086      53 -44.4389      54 -44.4160      55 -44.5576
      56 -81.4308      57 -81.3158      58 -81.5234      59 -76.9992      60 -77.0202
```

Here p = 0.000, and C = −0.260 V with a scatter of 0.187 V, so the correction is 0.000 − 0.4644 × (0.000)² + 0.4644 × (−1.000)² − (−1.000)(−0.260) − (−1)(0.000) = +0.204 eV. Charge −1 then relaxes by (−1064.1938 + (0.204)) − (−1065.0462 + (0.003)) = 1.05 eV. At these atoms the electron is spread widely enough to count as a band's, so the defect's own relaxation energy may be larger than this.

The level is the difference of the two formation energies, 6.08 − (3.08) = 3.01 eV above the valence band. Charge −1 is never the lowest, so it is metastable. A carrier spread out at the other charge's atoms, so the marked energies may be only bounds, with no band shape.

| The carrier comes from or goes to the | Zero-phonon line (eV) | Absorption (eV) | Emission (eV) | Width at 300 K (eV) |
|---|---|---|---|---|
| conduction band | 4.02 − 3.01 = 1.02 | 1.02 + 1.31 = 2.32 ± 0.31 | 1.02 − 1.05 = −0.04 ± 0.19 or less (so no light) |  |
| valence band | 3.01 | 3.01 + 1.05 = 4.06 ± 0.19 or more | 3.01 − 1.31 = 1.70 ± 0.31 |  |

### The Ag-on-K antisite (−1/−2)

Among the native defects, the two relaxed states gave these values.

| State | E_defect − E_perfect (eV) | Far atoms' constant (V) | E_corr (eV) | E_f against the pure elements, at E_F = 0 (eV) |
|---|---|---|---|---|
| Ag-on-K antisite at −1 | −9.935 | −0.262 | 0.003 | 6.08 |
| Ag-on-K antisite at −2 | −8.835 | −0.299 | 0.461 | 8.32 |

At charge −1, with the atoms of charge −2, VASP ended with these iterations and levels, in eV.

```
       N       E                     dE             d eps       ncg     rms          rms(c)
...
DAV:  11    -0.106441456803E+04   -0.45338E-01   -0.93517E-01  1264   0.213E+00    0.255E+00
DAV:  12    -0.106441133279E+04    0.32352E-02   -0.54871E-02  1320   0.451E-01    0.659E-01
DAV:  13    -0.106441238455E+04   -0.10518E-02   -0.13855E-02  1248   0.296E-01    0.445E-01
DAV:  14    -0.106441224958E+04    0.13498E-03   -0.38218E-03  1144   0.141E-01    0.230E-01
DAV:  15    -0.106441217633E+04    0.73250E-04   -0.16122E-03  1248   0.752E-02    0.998E-02
DAV:  16    -0.106441213674E+04    0.39590E-04   -0.25496E-04   656   0.430E-02
   1 F= -.10644121E+04 E0= -.10644121E+04  d E =-.275415E-11  mag=     1.0000

  free  energy   TOTEN  =     -1064.41213674 eV
  energy  without entropy=    -1064.41213674  energy(sigma->0) =    -1064.41213674

 spin component 1
 k-point     1 :       0.2300    0.3120    0.2500
  band No.  band energies     occupation
    240      -0.5279      1.00000
    241      -0.3573      1.00000
    242      -0.2274      1.00000
    243      -0.2039      1.00000
    244      -0.0713      1.00000
    245      -0.0519      1.00000
    246       2.9485      0.00000
    247       3.1674      0.00000
    248       3.3687      0.00000
    249       3.4105      0.00000
    250       3.4579      0.00000
    251       3.4838      0.00000
 spin component 2
 k-point     1 :       0.2300    0.3120    0.2500
  band No.  band energies     occupation
    239      -0.5900      1.00000
    240      -0.4673      1.00000
    241      -0.3546      1.00000
    242      -0.2108      1.00000
    243      -0.0716      1.00000
    244      -0.0511      1.00000
    245       0.1885      0.00000
    246       2.9905      0.00000
    247       3.2292      0.00000
    248       3.3751      0.00000
    249       3.4229      0.00000
    250       3.4635      0.00000
```

This single point took 4 min of wall time on 16 CPU cores. Its potentials at the atoms were these, and are compared with those of the old charge's relaxed cell. Its atoms are K 1, Br 2 to 43, Y 44 to 55, Ag 56 to 58 and Au 59 to 60.

```
       1 -15.5271       2 -68.8530       3 -69.0052       4 -69.6537       5 -68.6427
       6 -69.2895       7 -69.6868       8 -69.5271       9 -69.2019      10 -69.4356
      11 -69.4210      12 -69.0887      13 -69.4472      14 -69.3878      15 -69.3778
      16 -68.8811      17 -69.0278      18 -69.0139      19 -68.9987      20 -69.2562
      21 -69.4039      22 -69.3180      23 -68.9651      24 -69.6915      25 -69.1454
      26 -68.9342      27 -69.5381      28 -69.3174      29 -69.4257      30 -69.8787
      31 -69.1891      32 -69.1986      33 -69.4146      34 -69.2454      35 -69.5671
      36 -69.3520      37 -69.0885      38 -69.3297      39 -69.1117      40 -69.2150
      41 -69.2339      42 -69.2364      43 -69.4389      44 -44.3096      45 -44.6067
      46 -44.4841      47 -44.5750      48 -44.6258      49 -44.4522      50 -44.5323
      51 -44.4639      52 -44.1897      53 -44.2906      54 -44.4015      55 -44.7558
      56 -81.2938      57 -81.2351      58 -81.9893      59 -77.4279      60 -77.3361
```

Here p = 0.860, and C = 0.318 V with a scatter of 0.402 V, so the correction is 0.461 − 0.4644 × (−1.140)² + 0.4644 × (−0.140)² − (−0.140)(0.318) − (+1)(−0.299) = +0.210 eV. Charge −1 then relaxes by (−1064.4121 + (0.210)) − (−1065.0462 + (0.003)) = 0.84 eV. At these atoms the hole is spread widely enough to count as a band's, so the defect's own relaxation energy may be larger than this.

At charge −2, with the atoms of charge −1, VASP ended with these iterations and levels, in eV.

```
       N       E                     dE             d eps       ncg     rms          rms(c)
...
DAV:   3    -0.106279146138E+04    0.22039E-01   -0.18811E-01   664   0.801E-01    0.215E+00
DAV:   4    -0.106279188012E+04   -0.41874E-03   -0.17963E-02   576   0.240E-01    0.203E+00
DAV:   5    -0.106279012035E+04    0.17598E-02   -0.11384E-02   568   0.237E-01    0.999E-01
DAV:   6    -0.106278871310E+04    0.14073E-02   -0.11165E-02   696   0.279E-01    0.540E-01
DAV:   7    -0.106278846887E+04    0.24423E-03   -0.56721E-03   536   0.121E-01    0.325E-01
DAV:   8    -0.106278847377E+04   -0.48933E-05   -0.41919E-04   384   0.362E-02
   1 F= -.10627885E+04 E0= -.10627885E+04  d E =-.668118E-13

  free  energy   TOTEN  =     -1062.78847377 eV
  energy  without entropy=    -1062.78847377  energy(sigma->0) =    -1062.78847377

 k-point     1 :       0.2300    0.3120    0.2500
  band No.  band energies     occupation
    240      -0.1076      2.00000
    241       0.0505      2.00000
    242       0.2108      2.00000
    243       0.4150      2.00000
    244       0.6129      2.00000
    245       2.5136      2.00000
    246       3.1681      0.00000
    247       3.2297      0.00000
    248       3.2622      0.00000
    249       3.2839      0.00000
    250       3.3308      0.00000
    251       3.3819      0.00000
```

This single point took 3 min of wall time on 16 CPU cores. Its potentials at the atoms were these, and are compared with those of the old charge's relaxed cell. Its atoms are K 1, Br 2 to 43, Y 44 to 55, Ag 56 to 58 and Au 59 to 60.

```
       1 -15.7129       2 -68.9628       3 -69.3586       4 -69.2210       5 -68.9049
       6 -69.2380       7 -69.3518       8 -69.5894       9 -69.5570      10 -69.5150
      11 -69.1781      12 -69.4336      13 -69.7528      14 -69.5301      15 -69.6006
      16 -69.2966      17 -69.1367      18 -69.4249      19 -69.3630      20 -69.3858
      21 -69.6704      22 -69.0841      23 -68.9193      24 -69.3713      25 -69.4867
      26 -68.8205      27 -69.2570      28 -69.6257      29 -69.7019      30 -68.6601
      31 -68.5499      32 -68.9057      33 -68.1078      34 -69.5005      35 -69.6993
      36 -69.7481      37 -69.2757      38 -69.7577      39 -69.4676      40 -69.3308
      41 -69.2879      42 -69.3442      43 -69.3535      44 -44.6176      45 -44.1720
      46 -44.7619      47 -44.5545      48 -43.6007      49 -44.3542      50 -44.5688
      51 -44.7491      52 -44.4379      53 -44.6679      54 -44.4007      55 -44.6585
      56 -81.6801      57 -81.5131      58 -81.1100      59 -75.2398      60 -76.0889
```

Here p = 0.430, and C = −0.041 V with a scatter of 0.032 V, so the correction is 0.003 − 0.4644 × (−0.570)² + 0.4644 × (−1.570)² − (−1.570)(−0.041) − (−1)(−0.262) = +0.670 eV. Charge −2 then relaxes by (−1062.7885 + (0.670)) − (−1063.9461 + (0.461)) = 1.37 eV.

The level is the difference of the two formation energies, 8.32 − (6.08) = 2.24 eV above the valence band. Charge −1 is never the lowest, so it is metastable. No band shape: the two structures differ by up to 1.3 Å, by a rebuilding or a change of site, so absorption and emission needn't belong to one cycle. A carrier spread out at the other charge's atoms, so the marked energies may be only bounds, with no band shape.

| The carrier comes from or goes to the | Zero-phonon line (eV) | Absorption (eV) | Emission (eV) | Width at 300 K (eV) |
|---|---|---|---|---|
| conduction band | 4.02 − 2.24 = 1.79 | 1.79 + 0.84 = 2.63 ± 0.31 or more | 1.79 − 1.37 = 0.42 ± 0.32 |  |
| valence band | 2.24 | 2.24 + 1.37 = 3.60 ± 0.32 | 2.24 − 0.84 = 1.40 ± 0.31 or less |  |

### The Au-on-Ag antisite (0/−1)

Among the native defects, the two relaxed states gave these values.

| State | E_defect − E_perfect (eV) | Far atoms' constant (V) | E_corr (eV) | E_f against the pure elements, at E_F = 0 (eV) |
|---|---|---|---|---|
| Au-on-Ag antisite at 0 | −28.681 | 0.000 | 0.000 | 0.66 |
| Au-on-Ag antisite at −1 | −26.421 | −0.199 | 0.066 | 3.67 |

At charge 0, with the atoms of charge −1, VASP ended with these iterations and levels, in eV.

```
       N       E                     dE             d eps       ncg     rms          rms(c)
...
DAV:   3    -0.108274374292E+04    0.25790E-01   -0.20835E-01   632   0.813E-01    0.219E+00
DAV:   4    -0.108274515751E+04   -0.14146E-02   -0.14051E-02   608   0.218E-01    0.204E+00
DAV:   5    -0.108274408736E+04    0.10702E-02   -0.52436E-03   552   0.141E-01    0.114E+00
DAV:   6    -0.108274333745E+04    0.74991E-03   -0.97368E-03   680   0.207E-01    0.475E-01
DAV:   7    -0.108274323352E+04    0.10394E-03   -0.22249E-03   536   0.789E-02    0.304E-01
DAV:   8    -0.108274323823E+04   -0.47107E-05   -0.14959E-04   320   0.257E-02
   1 F= -.10827432E+04 E0= -.10827432E+04  d E =-.143833E-45

  free  energy   TOTEN  =     -1082.74323823 eV
  energy  without entropy=    -1082.74323823  energy(sigma->0) =    -1082.74323823

 k-point     1 :       0.2300    0.3120    0.2500
  band No.  band energies     occupation
    237      -0.8839      2.00000
    238      -0.8447      2.00000
    239      -0.7313      2.00000
    240      -0.6814      2.00000
    241      -0.6407      2.00000
    242      -0.5298      2.00000
    243       0.9410      0.00000
    244       2.7011      0.00000
    245       3.0769      0.00000
    246       3.1725      0.00000
    247       3.3049      0.00000
    248       3.3485      0.00000
```

This single point took 2 min of wall time on 16 CPU cores. Its potentials at the atoms were these, and are compared with those of the old charge's relaxed cell. Its atoms are K 1 to 2, Br 3 to 44, Y 45 to 56, Ag 57 and Au 58 to 60.

```
       1 -15.1949       2 -15.4080       3 -70.0532       4 -68.5496       5 -70.3224
       6 -69.7213       7 -69.3797       8 -69.5788       9 -69.4451      10 -69.1166
      11 -69.6101      12 -69.3842      13 -69.0908      14 -69.5371      15 -69.4139
      16 -69.3667      17 -68.5259      18 -68.9559      19 -68.2793      20 -68.6304
      21 -69.2884      22 -69.3962      23 -69.5511      24 -69.2079      25 -69.5882
      26 -69.2541      27 -69.1205      28 -69.7058      29 -69.3055      30 -69.3268
      31 -70.0254      32 -70.5073      33 -69.1661      34 -69.7353      35 -69.0823
      36 -69.4916      37 -69.4850      38 -69.1938      39 -69.1322      40 -69.0331
      41 -69.2755      42 -69.4441      43 -69.3550      44 -69.4702      45 -44.2279
      46 -44.5548      47 -44.5361      48 -44.5223      49 -44.7999      50 -44.6799
      51 -44.4941      52 -44.3711      53 -44.2804      54 -43.9696      55 -44.4742
      56 -44.5336      57 -82.0811      58 -77.4008      59 -77.6361      60 -78.4841
```

Here p = 0.430, and C = 0.051 V with a scatter of 0.076 V, so the correction is 0.066 − 0.4644 × (−0.570)² + 0.4644 × (0.430)² − (0.430)(0.051) − (+1)(−0.199) = +0.178 eV. Charge 0 then relaxes by (−1082.7432 + (0.178)) − (−1083.7921 + (0.000)) = 1.23 eV.

At charge −1, with the atoms of charge 0, VASP ended with these iterations and levels, in eV.

```
       N       E                     dE             d eps       ncg     rms          rms(c)
...
DAV:  11    -0.108067295178E+04   -0.35511E-01   -0.93207E-01  1232   0.186E+00    0.208E+00
DAV:  12    -0.108067360225E+04   -0.65046E-03   -0.70305E-02  1352   0.490E-01    0.908E-01
DAV:  13    -0.108067434425E+04   -0.74200E-03   -0.14447E-02  1112   0.219E-01    0.545E-01
DAV:  14    -0.108067451907E+04   -0.17482E-03   -0.75085E-03  1280   0.178E-01    0.202E-01
DAV:  15    -0.108067466627E+04   -0.14721E-03   -0.21435E-03  1048   0.784E-02    0.163E-01
DAV:  16    -0.108067468297E+04   -0.16699E-04   -0.41535E-04   616   0.359E-02
   1 F= -.10806747E+04 E0= -.10806746E+04  d E =-.171617E-03  mag=     1.0000

  free  energy   TOTEN  =     -1080.67468297 eV
  energy  without entropy=    -1080.67451136  energy(sigma->0) =    -1080.67459716

 spin component 1
 k-point     1 :       0.2300    0.3120    0.2500
  band No.  band energies     occupation
    238      -0.7861      1.00000
    239      -0.6970      1.00000
    240      -0.6411      1.00000
    241      -0.4523      1.00000
    242      -0.0838      1.00000
    243       3.1436      0.99809
    244       3.2254      0.00191
    245       3.2554      0.00000
    246       3.3081      0.00000
    247       3.3603      0.00000
    248       3.3791      0.00000
    249       3.4117      0.00000
 spin component 2
 k-point     1 :       0.2300    0.3120    0.2500
  band No.  band energies     occupation
    237      -0.7879      1.00000
    238      -0.7771      1.00000
    239      -0.6938      1.00000
    240      -0.6281      1.00000
    241      -0.4408      1.00000
    242      -0.0650      1.00000
    243       3.2713      0.00000
    244       3.2965      0.00000
    245       3.3421      0.00000
    246       3.3754      0.00000
    247       3.4129      0.00000
    248       3.4362      0.00000
```

This single point took 3 min of wall time on 16 CPU cores. Its potentials at the atoms were these, and are compared with those of the old charge's relaxed cell. Its atoms are K 1 to 2, Br 3 to 44, Y 45 to 56, Ag 57 and Au 58 to 60.

```
       1 -15.5023       2 -15.6089       3 -69.7904       4 -68.6616       5 -69.8179
       6 -69.6709       7 -69.3341       8 -69.4284       9 -69.6974      10 -69.3738
      11 -69.6239      12 -69.2619      13 -69.2855      14 -69.7011      15 -69.4479
      16 -69.4219      17 -68.7950      18 -69.1325      19 -68.5033      20 -68.9246
      21 -69.2859      22 -69.4007      23 -69.4627      24 -69.2761      25 -69.3853
      26 -69.2926      27 -69.3295      28 -69.5172      29 -69.3677      30 -69.3693
      31 -69.6410      32 -69.8271      33 -69.1448      34 -69.7128      35 -69.1837
      36 -69.5914      37 -69.6473      38 -69.2943      39 -69.3128      40 -69.2559
      41 -69.3383      42 -69.4604      43 -69.4303      44 -69.4450      45 -44.4204
      46 -44.2879      47 -44.5767      48 -44.3499      49 -44.4254      50 -44.4334
      51 -44.2517      52 -44.3147      53 -44.3644      54 -44.1818      55 -44.4060
      56 -44.5180      57 -81.5928      58 -76.9384      59 -77.1114      60 -77.1869
```

Here p = 0.000, and C = −0.212 V with a scatter of 0.193 V, so the correction is 0.000 − 0.4644 × (0.000)² + 0.4644 × (−1.000)² − (−1.000)(−0.212) − (−1)(0.000) = +0.252 eV. Charge −1 then relaxes by (−1080.6746 + (0.252)) − (−1081.5323 + (0.066)) = 1.04 eV. At these atoms the electron is spread widely enough to count as a band's, so the defect's own relaxation energy may be larger than this.

The level is the difference of the two formation energies, 3.67 − (0.66) = 3.01 eV above the valence band. At charge −1 the electron is on a host Au 5.8 Å away. Charge −1 is never the lowest, so it is metastable. A carrier spread out at the other charge's atoms, so the marked energies may be only bounds, with no band shape.

| The carrier comes from or goes to the | Zero-phonon line (eV) | Absorption (eV) | Emission (eV) | Width at 300 K (eV) |
|---|---|---|---|---|
| conduction band | 4.02 − 3.01 = 1.02 | 1.02 + 1.23 = 2.24 ± 0.30 | 1.02 − 1.04 = −0.03 ± 0.20 or less (so no light) |  |
| valence band | 3.01 | 3.01 + 1.04 = 4.05 ± 0.20 or more | 3.01 − 1.23 = 1.78 ± 0.30 |  |

### The Au-on-Ag antisite (−1/−2)

Among the native defects, the two relaxed states gave these values.

| State | E_defect − E_perfect (eV) | Far atoms' constant (V) | E_corr (eV) | E_f against the pure elements, at E_F = 0 (eV) |
|---|---|---|---|---|
| Au-on-Ag antisite at −1 | −26.421 | −0.199 | 0.066 | 3.67 |
| Au-on-Ag antisite at −2 | −25.322 | −0.213 | 0.634 | 6.01 |

At charge −1, with the atoms of charge −2, VASP ended with these iterations and levels, in eV.

```
       N       E                     dE             d eps       ncg     rms          rms(c)
...
DAV:  13    -0.108089420296E+04    0.24199E-03   -0.13067E-02  1192   0.274E-01    0.424E-01
DAV:  14    -0.108089332356E+04    0.87941E-03   -0.44041E-03  1208   0.175E-01    0.219E-01
DAV:  15    -0.108089299648E+04    0.32708E-03   -0.25254E-03  1256   0.111E-01    0.153E-01
DAV:  16    -0.108089283211E+04    0.16437E-03   -0.80455E-04   984   0.656E-02    0.629E-02
DAV:  17    -0.108089270744E+04    0.12467E-03   -0.16112E-04   608   0.428E-02    0.360E-02
DAV:  18    -0.108089262991E+04    0.77526E-04   -0.24569E-04   672   0.439E-02
   1 F= -.10808926E+04 E0= -.10808926E+04  d E =-.103403E-14  mag=     1.0000

  free  energy   TOTEN  =     -1080.89262991 eV
  energy  without entropy=    -1080.89262991  energy(sigma->0) =    -1080.89262991

 spin component 1
 k-point     1 :       0.2300    0.3120    0.2500
  band No.  band energies     occupation
    238      -0.7579      1.00000
    239      -0.7205      1.00000
    240      -0.6192      1.00000
    241      -0.4816      1.00000
    242      -0.3736      1.00000
    243      -0.2476      1.00000
    244       2.9007      0.00000
    245       3.1949      0.00000
    246       3.2872      0.00000
    247       3.3165      0.00000
    248       3.3634      0.00000
    249       3.4094      0.00000
 spin component 2
 k-point     1 :       0.2300    0.3120    0.2500
  band No.  band energies     occupation
    237      -0.7697      1.00000
    238      -0.7234      1.00000
    239      -0.6800      1.00000
    240      -0.6064      1.00000
    241      -0.4391      1.00000
    242      -0.3643      1.00000
    243       0.1687      0.00000
    244       2.9424      0.00000
    245       3.2327      0.00000
    246       3.3031      0.00000
    247       3.3338      0.00000
    248       3.3685      0.00000
```

This single point took 2 min of wall time on 16 CPU cores. Its potentials at the atoms were these, and are compared with those of the old charge's relaxed cell. Its atoms are K 1 to 2, Br 3 to 44, Y 45 to 56, Ag 57 and Au 58 to 60.

```
       1 -15.3542       2 -15.5544       3 -69.7975       4 -68.5591       5 -69.8615
       6 -69.6127       7 -69.3640       8 -69.7888       9 -69.5265      10 -69.2380
      11 -69.5306      12 -69.4983      13 -69.1058      14 -69.5730      15 -69.5423
      16 -69.4641      17 -68.6529      18 -68.9689      19 -68.3775      20 -68.7183
      21 -69.3814      22 -69.3793      23 -69.4117      24 -68.9903      25 -69.8000
      26 -69.2446      27 -68.9903      28 -69.5988      29 -69.4135      30 -69.3939
      31 -69.9370      32 -69.2366      33 -69.2291      34 -69.3925      35 -69.1655
      36 -69.5231      37 -69.5231      38 -69.2032      39 -69.2144      40 -69.0847
      41 -69.3758      42 -69.4289      43 -69.3315      44 -69.5214      45 -44.2456
      46 -44.6227      47 -44.6142      48 -44.6292      49 -44.6099      50 -44.6825
      51 -44.5664      52 -44.4530      53 -44.3088      54 -44.0419      55 -44.4607
      56 -44.6637      57 -81.9621      58 -76.7775      59 -77.4321      60 -77.4390
```

Here p = 0.860, and C = 0.070 V with a scatter of 0.120 V, so the correction is 0.634 − 0.4644 × (−1.140)² + 0.4644 × (−0.140)² − (−0.140)(0.070) − (+1)(−0.213) = +0.262 eV. Charge −1 then relaxes by (−1080.8926 + (0.262)) − (−1081.5323 + (0.066)) = 0.84 eV. At these atoms the hole is spread widely enough to count as a band's, so the defect's own relaxation energy may be larger than this.

At charge −2, with the atoms of charge −1, VASP ended with these iterations and levels, in eV.

```
       N       E                     dE             d eps       ncg     rms          rms(c)
...
DAV:   3    -0.107936562155E+04    0.23801E-01   -0.20190E-01   576   0.763E-01    0.227E+00
DAV:   4    -0.107936755587E+04   -0.19343E-02   -0.13563E-02   632   0.214E-01    0.216E+00
DAV:   5    -0.107936695300E+04    0.60287E-03   -0.64515E-03   544   0.161E-01    0.122E+00
DAV:   6    -0.107936703449E+04   -0.81494E-04   -0.10245E-02   648   0.226E-01    0.627E-01
DAV:   7    -0.107936653782E+04    0.49667E-03   -0.22631E-03   520   0.838E-02    0.439E-01
DAV:   8    -0.107936643324E+04    0.10458E-03   -0.30575E-04   336   0.336E-02
   1 F= -.10793664E+04 E0= -.10793664E+04  d E =-.549593E-54

  free  energy   TOTEN  =     -1079.36643324 eV
  energy  without entropy=    -1079.36643324  energy(sigma->0) =    -1079.36643324

 k-point     1 :       0.2300    0.3120    0.2500
  band No.  band energies     occupation
    238      -0.1778      2.00000
    239      -0.0746      2.00000
    240       0.0433      2.00000
    241       0.2997      2.00000
    242       0.5680      2.00000
    243       2.3908      2.00000
    244       3.1153      0.00000
    245       3.1555      0.00000
    246       3.2102      0.00000
    247       3.2365      0.00000
    248       3.3144      0.00000
    249       3.3504      0.00000
```

This single point took 2 min of wall time on 16 CPU cores. Its potentials at the atoms were these, and are compared with those of the old charge's relaxed cell. Its atoms are K 1 to 2, Br 3 to 44, Y 45 to 56, Ag 57 and Au 58 to 60.

```
       1 -15.7293       2 -15.7357       3 -69.7558       4 -68.8092       5 -69.5037
       6 -69.6949       7 -69.3042       8 -69.4131       9 -69.5960      10 -69.6084
      11 -69.5914      12 -69.2521      13 -69.4601      14 -69.9043      15 -69.6741
      16 -69.6887      17 -69.0627      18 -69.1125      19 -68.7236      20 -69.0696
      21 -69.4913      22 -69.6471      23 -69.2149      24 -68.9741      25 -69.4536
      26 -69.5514      27 -68.9511      28 -69.3534      29 -69.6957      30 -69.6890
      31 -68.7012      32 -68.8068      33 -68.9496      34 -68.1507      35 -69.4123
      36 -69.6643      37 -69.9085      38 -69.3409      39 -69.6084      40 -69.3984
      41 -69.4809      42 -69.4179      43 -69.3929      44 -69.4394      45 -44.5549
      46 -44.1968      47 -44.8931      48 -44.5909      49 -43.6768      50 -44.5717
      51 -44.5975      52 -44.7350      53 -44.4588      54 -44.3854      55 -44.4326
      56 -44.6276      57 -81.1672      58 -76.8675      59 -75.3194      60 -76.5545
```

Here p = 0.430, and C = −0.053 V with a scatter of 0.064 V, so the correction is 0.066 − 0.4644 × (−0.570)² + 0.4644 × (−1.570)² − (−1.570)(−0.053) − (−1)(−0.199) = +0.777 eV. Charge −2 then relaxes by (−1079.3664 + (0.777)) − (−1080.4334 + (0.634)) = 1.21 eV.

The level is the difference of the two formation energies, 6.01 − (3.67) = 2.35 eV above the valence band. At charge −1 the electron is on a host Au 5.8 Å away. Charge −1 is never the lowest, so it is metastable. No band shape: the two structures differ by up to 1.4 Å, by a rebuilding or a change of site, so absorption and emission needn't belong to one cycle. A carrier spread out at the other charge's atoms, so the marked energies may be only bounds, with no band shape.

| The carrier comes from or goes to the | Zero-phonon line (eV) | Absorption (eV) | Emission (eV) | Width at 300 K (eV) |
|---|---|---|---|---|
| conduction band | 4.02 − 2.35 = 1.68 | 1.68 + 0.84 = 2.51 ± 0.33 or more | 1.68 − 1.21 = 0.47 ± 0.32 |  |
| valence band | 2.35 | 2.35 + 1.21 = 3.56 ± 0.32 | 2.35 − 0.84 = 1.51 ± 0.33 or less |  |

### The Au-on-K antisite (0/−1)

Among the native defects, the two relaxed states gave these values.

| State | E_defect − E_perfect (eV) | Far atoms' constant (V) | E_corr (eV) | E_f against the pure elements, at E_F = 0 (eV) |
|---|---|---|---|---|
| Au-on-K antisite at 0 | −40.709 | 0.000 | 0.000 | 3.97 |
| Au-on-K antisite at −1 | −38.233 | −0.133 | 0.132 | 7.26 |

At charge 0, with the atoms of charge −1, VASP ended with these iterations and levels, in eV.

```
       N       E                     dE             d eps       ncg     rms          rms(c)
...
DAV:   3    -0.109455736510E+04    0.23459E-01   -0.21683E-01   624   0.846E-01    0.226E+00
DAV:   4    -0.109455875979E+04   -0.13947E-02   -0.13928E-02   600   0.226E-01    0.210E+00
DAV:   5    -0.109455767999E+04    0.10798E-02   -0.48538E-03   568   0.153E-01    0.118E+00
DAV:   6    -0.109455675609E+04    0.92390E-03   -0.11393E-02   688   0.214E-01    0.468E-01
DAV:   7    -0.109455670687E+04    0.49220E-04   -0.13569E-03   512   0.646E-02    0.355E-01
DAV:   8    -0.109455668942E+04    0.17446E-04   -0.12382E-04   312   0.271E-02
   1 F= -.10945567E+04 E0= -.10945567E+04  d E =-.309027E-31

  free  energy   TOTEN  =     -1094.55668942 eV
  energy  without entropy=    -1094.55668942  energy(sigma->0) =    -1094.55668942

 k-point     1 :       0.2300    0.3120    0.2500
  band No.  band energies     occupation
    239      -0.7746      2.00000
    240      -0.5423      2.00000
    241      -0.5072      2.00000
    242      -0.3130      2.00000
    243      -0.0259      2.00000
    244       0.0391      2.00000
    245       0.8838      0.00000
    246       3.0211      0.00000
    247       3.2829      0.00000
    248       3.3377      0.00000
    249       3.3835      0.00000
    250       3.4319      0.00000
```

This single point took 2 min of wall time on 16 CPU cores. Its potentials at the atoms were these, and are compared with those of the old charge's relaxed cell. Its atoms are K 1, Br 2 to 43, Y 44 to 55, Ag 56 to 57 and Au 58 to 60.

```
       1 -15.6521       2 -68.6305       3 -68.7108       4 -69.4966       5 -68.4540
       6 -69.2579       7 -69.2921       8 -69.5336       9 -69.1440      10 -69.5636
      11 -69.1830      12 -69.1462      13 -69.6829      14 -69.2040      15 -69.1784
      16 -69.9261      17 -70.1151      18 -69.0420      19 -69.8148      20 -69.0410
      21 -69.4112      22 -69.2170      23 -69.2047      24 -69.2017      25 -69.0672
      26 -69.1900      27 -69.3969      28 -69.3704      29 -69.4104      30 -70.0449
      31 -69.6764      32 -69.6781      33 -69.7947      34 -69.2668      35 -69.5136
      36 -69.3497      37 -68.9560      38 -69.3909      39 -69.3840      40 -68.9200
      41 -69.1535      42 -69.2610      43 -69.2546      44 -44.7622      45 -44.5324
      46 -44.4287      47 -44.3247      48 -44.4400      49 -44.1799      50 -44.4979
      51 -44.4821      52 -44.0103      53 -44.5041      54 -44.2968      55 -44.5188
      56 -81.0757      57 -83.1839      58 -77.6713      59 -77.2985      60 -76.7858
```

Here p = 0.430, and C = 0.035 V with a scatter of 0.040 V, so the correction is 0.132 − 0.4644 × (−0.570)² + 0.4644 × (0.430)² − (0.430)(0.035) − (+1)(−0.133) = +0.185 eV. Charge 0 then relaxes by (−1094.5567 + (0.185)) − (−1095.8202 + (0.000)) = 1.45 eV.

At charge −1, with the atoms of charge 0, VASP ended with these iterations and levels, in eV.

```
       N       E                     dE             d eps       ncg     rms          rms(c)
...
DAV:  10    -0.109264444612E+04    0.14061E+01   -0.58831E+00  1136   0.526E+00    0.249E+00
DAV:  11    -0.109267340789E+04   -0.28962E-01   -0.69008E-01  1208   0.180E+00    0.189E+00
DAV:  12    -0.109267499171E+04   -0.15838E-02   -0.60368E-02  1416   0.425E-01    0.551E-01
DAV:  13    -0.109267617867E+04   -0.11870E-02   -0.74362E-03  1208   0.183E-01    0.386E-01
DAV:  14    -0.109267642515E+04   -0.24648E-03   -0.33214E-03  1216   0.117E-01    0.131E-01
DAV:  15    -0.109267647811E+04   -0.52959E-04   -0.67669E-04   968   0.476E-02
   1 F= -.10926765E+04 E0= -.10926765E+04  d E =-.394086E-04  mag=     1.0000

  free  energy   TOTEN  =     -1092.67647811 eV
  energy  without entropy=    -1092.67643870  energy(sigma->0) =    -1092.67645841

 spin component 1
 k-point     1 :       0.2300    0.3120    0.2500
  band No.  band energies     occupation
    240      -0.4556      1.00000
    241      -0.4096      1.00000
    242      -0.2654      1.00000
    243      -0.1729      1.00000
    244      -0.1387      1.00000
    245       3.1710      0.99962
    246       3.2661      0.00038
    247       3.3115      0.00000
    248       3.3613      0.00000
    249       3.4095      0.00000
    250       3.4310      0.00000
    251       3.4570      0.00000
 spin component 2
 k-point     1 :       0.2300    0.3120    0.2500
  band No.  band energies     occupation
    239      -0.6426      1.00000
    240      -0.4309      1.00000
    241      -0.3879      1.00000
    242      -0.2626      1.00000
    243      -0.1666      1.00000
    244      -0.1212      1.00000
    245       3.2850      0.00000
    246       3.3427      0.00000
    247       3.3919      0.00000
    248       3.4395      0.00000
    249       3.4619      0.00000
    250       3.4834      0.00000
```

This single point took 2 min of wall time on 16 CPU cores. Its potentials at the atoms were these, and are compared with those of the old charge's relaxed cell. Its atoms are K 1, Br 2 to 43, Y 44 to 55, Ag 56 to 57 and Au 58 to 60.

```
       1 -15.5530       2 -68.8930       3 -68.9249       4 -69.6807       5 -68.7407
       6 -69.2685       7 -69.3640       8 -69.7737       9 -69.3176      10 -69.3241
      11 -69.2157      12 -69.2946      13 -69.6420      14 -69.4012      15 -69.3956
      16 -69.5953      17 -69.8263      18 -69.0005      19 -68.6842      20 -69.1983
      21 -69.4183      22 -69.3775      23 -69.2559      24 -69.4069      25 -69.2460
      26 -69.2420      27 -69.4313      28 -69.4387      29 -69.3544      30 -69.5800
      31 -69.7762      32 -68.9104      33 -69.7559      34 -69.2055      35 -69.3662
      36 -69.5414      37 -69.2120      38 -69.3278      39 -69.2214      40 -69.2024
      41 -69.3283      42 -69.3828      43 -69.3257      44 -44.4207      45 -44.2873
      46 -44.5391      47 -44.4412      48 -44.4348      49 -44.3530      50 -44.3563
      51 -44.3078      52 -44.2708      53 -44.1249      54 -44.4218      55 -44.4658
      56 -81.2839      57 -81.6359      58 -76.5833      59 -77.1153      60 -77.0368
```

Here p = 0.000, and C = −0.150 V with a scatter of 0.116 V, so the correction is 0.000 − 0.4644 × (0.000)² + 0.4644 × (−1.000)² − (−1.000)(−0.150) − (−1)(0.000) = +0.315 eV. Charge −1 then relaxes by (−1092.6765 + (0.315)) − (−1093.3442 + (0.132)) = 0.85 eV. At these atoms the electron is spread widely enough to count as a band's, so the defect's own relaxation energy may be larger than this.

The level is the difference of the two formation energies, 7.26 − (3.97) = 3.29 eV above the valence band. Charge −1 is never the lowest, so it is metastable. No band shape: the two structures differ by up to 1.5 Å, by a rebuilding or a change of site, so absorption and emission needn't belong to one cycle. A carrier spread out at the other charge's atoms, so the marked energies may be only bounds, with no band shape.

| The carrier comes from or goes to the | Zero-phonon line (eV) | Absorption (eV) | Emission (eV) | Width at 300 K (eV) |
|---|---|---|---|---|
| conduction band | 4.02 − 3.29 = 0.74 | 0.74 + 1.45 = 2.18 ± 0.09 | 0.74 − 0.85 = −0.11 ± 0.12 or less (so no light) |  |
| valence band | 3.29 | 3.29 + 0.85 = 4.14 ± 0.12 or more | 3.29 − 1.45 = 1.84 ± 0.09 |  |

### Limits

Only two points fix each parabola, so a large change of structure is described roughly. No transition's strength was calculated, nor the rate at which it would pass without light, so these are where bands would lie and not how bright they would be. An absorption above the gap would be hidden by the crystal's own. The error bars leave out the cell's size and the functional.

For the Ag-on-K antisite at −2 the last electron's orbital lies largely on a host Au and Br, 7.9 and 8.0 Å away; for the Ag-on-K antisite at −1 the last electron's orbital lies largely on two host Au, 8.6 and 9.3 Å away, so the host may be trapping them rather than the defect, and a transition that involves such a charge is doubtful.
